# Simulated properties of K3AgSe2O6, polymorph F3

The nominal charges in K3AgSe2O6 are K +1, Ag +1, Se +4 and O -2. A structure search gave the polymorphs and their orderings their names. “The learned potential” is the interatomic potential of that search. Our DFT code, like VASP, is a plane-wave DFT code. These logs supplement a report on the compound, whose other calculations supply the inputs that aren't derived here.

F3-1, one ordering of polymorph F3, as relaxed in r²SCAN+rVV10 with no U, in fractional coordinates:
C2/c; a 7.581, b 7.250, c 15.378, α 90.0, β 102.9, γ 90.0
K 4e 0.000 0.625 0.750
K 8f 0.832 0.626 0.410
Ag 4e 0.000 0.882 0.250
Se 8f 0.321 0.607 0.398
O 8f 0.246 0.347 0.786
O 8f 0.001 0.965 0.106
O 8f 0.161 0.540 0.919
K has 6 O at 2.66–2.95 Å; Ag has 4 O at 2.29–2.47 Å; Se has 3 O at 1.70–1.72 Å.
By those neighbours, the K polyhedra share corners and edges with one another and form a three-dimensional network; no two Ag share an anion; no two Se share an anion. All the bonds between cations and anions together form a three-dimensional network.

A calculation below may use another cell or other axes, or relax the structure again.

## Charges and bonding of K3AgSe2O6 in polymorph F3

Values are for ordering F3-1 (C2/c) alone. It stands for 100% of this polymorph's weight at 300 K, which includes any orderings that have no DFT of their own.

Bader's analysis divides space at the surfaces across which the electron density has no gradient, so that each nucleus has a basin. The basins were found in the density of all electrons, rebuilt from the projector-augmented waves, with the weights of Yu and Trinkle in critic2. The smooth valence density was then added up in them, since a grid can't resolve the cusps at the nuclei.

The cell has 24 atoms, and these vectors in Å, which fix the axes x, y and z and all fractional coordinates: a₁ = (3.7905, -3.6251, -0.0144); a₂ = (3.7905, 3.6251, -0.0144); a₃ = (-3.3783, 0.0000, 15.0022). The density is that of r²SCAN+rVV10 in VASP at 600 eV, on a 5×5×2 mesh of k-points, and is tabulated on a grid of 80×80×240 points.

```
       N       E                     dE             d eps       ncg     rms          rms(c)
DAV:   1    -0.245279624794E+03   -0.24528E+03   -0.38394E+00  5752   0.151E+01    0.177E+00
DAV:   2    -0.245292152014E+03   -0.12527E-01   -0.35651E-01  7208   0.396E+00    0.128E+00
DAV:   3    -0.245290691501E+03    0.14605E-02   -0.27860E-02  6616   0.119E+00    0.870E-01
DAV:   4    -0.245289413814E+03    0.12777E-02   -0.99925E-03  7112   0.684E-01    0.193E-01
DAV:   5    -0.245289312828E+03    0.10099E-03   -0.17827E-03  6832   0.366E-01    0.172E-01
DAV:   6    -0.245289373797E+03   -0.60969E-04   -0.78633E-04  7200   0.158E-01    0.123E-01
DAV:   7    -0.245289359676E+03    0.14121E-04   -0.24476E-04  6224   0.155E-01    0.666E-02
DAV:   8    -0.245289361714E+03   -0.20376E-05   -0.73814E-05  5816   0.766E-02    0.171E-02
DAV:   9    -0.245289362759E+03   -0.10450E-05   -0.18722E-05  3880   0.277E-02
   1 F= -.24528936E+03 E0= -.24528936E+03  d E =-.527873E-15
```

This is critic2's table, with the atoms in order of atomic number. Volumes are in bohr³, each of 0.14818 Å³. The last column has the valence electrons in each basin, and the columns cp, ncp and mult, which label the sites, aren't used. Nor are Pop and Lap, the sums of the whole density and its Laplacian, which the cusps spoil.

```
* Integrated atomic properties
# Integrable properties 1 to 4
# Id   cp   ncp   Name  Z   mult     Volume            Pop             Lap          electrons
  1    1    1      O    8   --   9.98885396E+01  9.14581999E+00 -2.94123951E+00  7.15976570E+00
  2    2    2      O    8   --   1.04751220E+02  9.13657379E+00 -6.77276033E-01  7.13829839E+00
  3    3    2      O    8   --   1.04751220E+02  9.13657379E+00 -6.77276033E-01  7.13829839E+00
  4    4    1      O    8   --   9.98885396E+01  9.14581999E+00 -2.94123951E+00  7.15976570E+00
  5    5    1      O    8   --   9.98885396E+01  9.14581999E+00 -2.94123951E+00  7.15976570E+00
  6    6    3      O    8   --   1.13618767E+02  9.17960617E+00  5.04806307E-02  7.18610287E+00
  7    7    2      O    8   --   1.04751220E+02  9.13657379E+00 -6.77276033E-01  7.13829839E+00
  8    8    1      O    8   --   9.98885396E+01  9.14581999E+00 -2.94123951E+00  7.15976570E+00
  9    9    3      O    8   --   1.13618767E+02  9.17960617E+00  5.04806305E-02  7.18610287E+00
  10   10   2      O    8   --   1.04751220E+02  9.13657379E+00 -6.77276033E-01  7.13829839E+00
  11   11   3      O    8   --   1.13618767E+02  9.17960617E+00  5.04806306E-02  7.18610287E+00
  12   12   3      O    8   --   1.13618767E+02  9.17960617E+00  5.04806305E-02  7.18610287E+00
  13   13   4      K    19  --   1.20977665E+02  2.36685756E+01  6.17918993E+00  8.16248473E+00
  14   14   4      K    19  --   1.20977665E+02  2.36685756E+01  6.17918993E+00  8.16248473E+00
  15   15   5      K    19  --   1.30989987E+02  1.74119858E+01 -1.65498771E-01  8.14269398E+00
  16   16   5      K    19  --   1.30989987E+02  1.74119858E+01 -1.65498772E-01  8.14269398E+00
  17   17   5      K    19  --   1.30989987E+02  1.74119858E+01 -1.65498771E-01  8.14269398E+00
  18   18   5      K    19  --   1.30989987E+02  1.74119858E+01 -1.65498771E-01  8.14269398E+00
  19   19   6      Se   34  --   1.16718111E+02  3.08960199E+01  1.23380756E-01  4.10157870E+00
  20   20   6      Se   34  --   1.16718111E+02  3.08960199E+01  1.23380756E-01  4.10157870E+00
  21   21   6      Se   34  --   1.16718111E+02  3.08960199E+01  1.23380756E-01  4.10157870E+00
  22   22   6      Se   34  --   1.16718111E+02  3.08960199E+01  1.23380756E-01  4.10157870E+00
  23   23   7      Ag   47  --   1.37015630E+02  4.47095197E+01  1.04111593E+00  1.83806364E+01
  24   24   7      Ag   47  --   1.37015630E+02  4.47095197E+01  1.04111593E+00  1.83806364E+01
------------------------------------------------------------------------------------------------
  Sum                            2.77985309E+03  4.39836213E+02 -6.86317669E-12  1.88000001E+02
```

critic2 took 5.0 s, reading the grids included, with 16 threads (AMD EPYC).

The basins hold 188.000 of the cell's 188 valence electrons, and fill 411.93 of its 411.93 Å³. An atom's charge is the valence count that the calculation gives it, less the electrons N in its basin. Its radius is that of a sphere of the basin's volume.

| Site | Atoms | Fractional position | Valence | N | Charge (e) | Volume (Å³) | Radius (Å) |
| --- | --- | --- | --- | --- | --- | --- | --- |
| K1 | 2 | 0.375 0.625 0.750 | 9 | 8.162 | +0.838 | 17.93 | 1.62 |
| K2 | 4 | 0.207 0.458 0.410 | 9 | 8.143 | +0.857 | 19.41 | 1.67 |
| Ag | 2 | 0.118 0.882 0.250 | 19 | 18.381 | +0.619 | 20.30 | 1.69 |
| Se | 4 | 0.714 0.928 0.398 | 6 | 4.102 | +1.898 | 17.30 | 1.60 |
| O1 | 4 | 0.899 0.593 0.786 | 6 | 7.160 | -1.160 | 14.80 | 1.52 |
| O2 | 4 | 0.036 0.966 0.106 | 6 | 7.138 | -1.138 | 15.52 | 1.55 |
| O3 | 4 | 0.621 0.700 0.919 | 6 | 7.186 | -1.186 | 16.84 | 1.59 |

For an error bar the charges were found again in r²SCAN with lighter settings: 500 eV, a 2×2×1 mesh, a grid of 64×64×192 points and no rVV10.

```
* Integrated atomic properties
# Integrable properties 1 to 4
# Id   cp   ncp   Name  Z   mult     Volume            Pop             Lap          electrons
  1    1    1      O    8   --   9.98606956E+01  9.16627543E+00 -4.31929629E+00  7.15753785E+00
  2    2    2      O    8   --   1.04773412E+02  9.10154151E+00 -1.80499229E-01  7.13832871E+00
  3    3    2      O    8   --   1.04773412E+02  9.10154151E+00 -1.80499229E-01  7.13832871E+00
  4    4    1      O    8   --   9.98606956E+01  9.16627543E+00 -4.31929629E+00  7.15753785E+00
  5    5    1      O    8   --   9.98606956E+01  9.16627543E+00 -4.31929629E+00  7.15753785E+00
  6    6    3      O    8   --   1.13501898E+02  9.15355605E+00  4.48324103E-01  7.18606795E+00
  7    7    2      O    8   --   1.04773412E+02  9.10154151E+00 -1.80499229E-01  7.13832871E+00
  8    8    1      O    8   --   9.98606956E+01  9.16627543E+00 -4.31929629E+00  7.15753785E+00
  9    9    3      O    8   --   1.13501898E+02  9.15355605E+00  4.48324103E-01  7.18606795E+00
  10   10   2      O    8   --   1.04773412E+02  9.10154151E+00 -1.80499229E-01  7.13832871E+00
  11   11   3      O    8   --   1.13501898E+02  9.15355605E+00  4.48324103E-01  7.18606795E+00
  12   12   3      O    8   --   1.13501898E+02  9.15355605E+00  4.48324103E-01  7.18606795E+00
  13   13   4      K    19  --   1.21095862E+02  2.99604834E+01  6.60005241E+00  8.16231653E+00
  14   14   4      K    19  --   1.21095862E+02  2.99604834E+01  6.60005241E+00  8.16231653E+00
  15   15   5      K    19  --   1.31042629E+02  1.76359352E+01  1.73720943E+00  8.14185422E+00
  16   16   5      K    19  --   1.31042629E+02  1.76359352E+01  1.73720943E+00  8.14185422E+00
  17   17   5      K    19  --   1.31042629E+02  1.76359352E+01  1.73720943E+00  8.14185422E+00
  18   18   5      K    19  --   1.31042629E+02  1.76359352E+01  1.73720943E+00  8.14185422E+00
  19   19   6      Se   34  --   1.16740449E+02  3.04390006E+01 -1.43880793E+00  4.10636591E+00
  20   20   6      Se   34  --   1.16740449E+02  3.04390006E+01 -1.43880793E+00  4.10636591E+00
  21   21   6      Se   34  --   1.16740449E+02  3.04390006E+01 -1.43880793E+00  4.10636591E+00
  22   22   6      Se   34  --   1.16740449E+02  3.04390006E+01 -1.43880793E+00  4.10636591E+00
  23   23   7      Ag   47  --   1.36992516E+02  4.41024638E+01  9.06087415E-01  1.83773750E+01
  24   24   7      Ag   47  --   1.36992516E+02  4.41024638E+01  9.06087415E-01  1.83773750E+01
------------------------------------------------------------------------------------------------
  Sum                            2.77985309E+03  4.50111129E+02 -1.12828635E-11  1.88000002E+02
```

critic2 took 2.9 s, reading the grids included, with 16 threads (Intel(R) Xeon(R) Processor).

Then they were found with those settings in the hybrid HSE06.

```
       N       E                     dE             d eps       ncg     rms          rms(c)
DAV:   1    -0.151375251023E+03   -0.15138E+03   -0.22459E+00   980   0.902E+00    0.202E+00
DAV:   2    -0.151412032710E+03   -0.36782E-01   -0.22082E-01  1220   0.290E+00    0.172E+00
DAV:   3    -0.151408112910E+03    0.39198E-02   -0.14104E-02  1200   0.956E-01    0.128E+00
DAV:   4    -0.151405834328E+03    0.22786E-02   -0.39294E-03   980   0.530E-01    0.959E-01
DAV:   5    -0.151404921946E+03    0.91238E-03   -0.92741E-04   680   0.260E-01    0.716E-01
DAV:   6    -0.151404509671E+03    0.41227E-03   -0.62967E-04   560   0.181E-01    0.533E-01
DAV:   7    -0.151404330485E+03    0.17919E-03   -0.47148E-04   540   0.160E-01    0.396E-01
DAV:   8    -0.151404262252E+03    0.68233E-04   -0.36603E-04   540   0.147E-01    0.294E-01
DAV:   9    -0.151404245850E+03    0.16403E-04   -0.29526E-04   540   0.133E-01    0.216E-01
DAV:  10    -0.151404251190E+03   -0.53404E-05   -0.22103E-04   540   0.115E-01    0.158E-01
DAV:  11    -0.151404263220E+03   -0.12030E-04   -0.16392E-04   540   0.984E-02    0.113E-01
DAV:  12    -0.151404275874E+03   -0.12654E-04   -0.11889E-04   540   0.850E-02    0.811E-02
DAV:  13    -0.151404286699E+03   -0.10825E-04   -0.85271E-05   540   0.708E-02    0.564E-02
DAV:  14    -0.151404295168E+03   -0.84687E-05   -0.61005E-05   540   0.611E-02
   1 F= -.15140430E+03 E0= -.15140430E+03  d E =-.656871E-83
```

```
* Integrated atomic properties
# Integrable properties 1 to 4
# Id   cp   ncp   Name  Z   mult     Volume            Pop             Lap          electrons
  1    1    1      O    8   --   1.00433705E+02  9.18476989E+00 -4.18540202E+00  7.17564691E+00
  2    2    2      O    8   --   1.05320334E+02  9.11987679E+00 -1.65102664E-01  7.15629259E+00
  3    3    2      O    8   --   1.05320338E+02  9.11987668E+00 -1.65100169E-01  7.15629279E+00
  4    4    1      O    8   --   1.00433713E+02  9.18477008E+00 -4.18539845E+00  7.17564729E+00
  5    5    1      O    8   --   1.00433708E+02  9.18476996E+00 -4.18540104E+00  7.17564682E+00
  6    6    3      O    8   --   1.13796531E+02  9.16963736E+00  4.72565473E-01  7.20176033E+00
  7    7    2      O    8   --   1.05320347E+02  9.11987687E+00 -1.65103775E-01  7.15629283E+00
  8    8    1      O    8   --   1.00433721E+02  9.18477003E+00 -4.18539728E+00  7.17564707E+00
  9    9    3      O    8   --   1.13796533E+02  9.16963726E+00  4.72566097E-01  7.20176045E+00
  10   10   2      O    8   --   1.05320337E+02  9.11987676E+00 -1.65100349E-01  7.15629260E+00
  11   11   3      O    8   --   1.13796513E+02  9.16963696E+00  4.72558948E-01  7.20175964E+00
  12   12   3      O    8   --   1.13796515E+02  9.16963704E+00  4.72559131E-01  7.20175933E+00
  13   13   4      K    19  --   1.21251126E+02  2.99569815E+01  6.25708567E+00  8.15789462E+00
  14   14   4      K    19  --   1.21251116E+02  2.99569819E+01  6.25709644E+00  8.15789428E+00
  15   15   5      K    19  --   1.31233796E+02  1.76319292E+01  1.82779007E+00  8.13813561E+00
  16   16   5      K    19  --   1.31233798E+02  1.76319298E+01  1.82778788E+00  8.13813540E+00
  17   17   5      K    19  --   1.31233801E+02  1.76319294E+01  1.82778689E+00  8.13813557E+00
  18   18   5      K    19  --   1.31233805E+02  1.76319292E+01  1.82778932E+00  8.13813584E+00
  19   19   6      Se   34  --   1.15728219E+02  3.03989305E+01 -1.43812763E+00  4.06710031E+00
  20   20   6      Se   34  --   1.15728222E+02  3.03989311E+01 -1.43813078E+00  4.06710009E+00
  21   21   6      Se   34  --   1.15728220E+02  3.03989307E+01 -1.43812838E+00  4.06710040E+00
  22   22   6      Se   34  --   1.15728225E+02  3.03989306E+01 -1.43812966E+00  4.06709987E+00
  23   23   7      Ag   47  --   1.35650235E+02  4.40891984E+01  7.19469966E-01  1.83642361E+01
  24   24   7      Ag   47  --   1.35650232E+02  4.40891978E+01  7.19466313E-01  1.83642350E+01
------------------------------------------------------------------------------------------------
  Sum                            2.77985309E+03  4.50112936E+02  5.71442893E-12  1.88000002E+02
```

The error bar is the root of the sum of the squares of the two changes in each element's mean. It covers the settings and the choice between these two functionals, and not the choice of how to divide space.

| Element | First run (e) | Lighter settings (e) | HSE06 (e) | ± |
| --- | --- | --- | --- | --- |
| K | +0.851 | +0.851 | +0.855 | 0.004 |
| Ag | +0.619 | +0.623 | +0.636 | 0.014 |
| Se | +1.898 | +1.894 | +1.933 | 0.040 |
| O | -1.161 | -1.161 | -1.178 | 0.017 |

Hirshfeld's rule divides space otherwise. It shares the density at each point among the atoms in proportion to their free, neutral densities, and usually gives smaller charges. Here it was applied to the smooth valence density of the first run.

```
* Integrated atomic properties
# Integrable properties 1 to 4
# Id   cp   ncp   Name  Z   mult     Volume            Pop             Lap          electrons
  1    1    1      O    8   --   6.45762469E+01  8.31546942E+00 -2.10147580E+00  6.31548423E+00
  2    2    2      O    8   --   6.67959585E+01  8.31765084E+00 -2.04738231E+00  6.30460195E+00
  3    3    2      O    8   --   6.67959585E+01  8.31765084E+00 -2.04738231E+00  6.30460195E+00
  4    4    1      O    8   --   6.45762469E+01  8.31546942E+00 -2.10147580E+00  6.31548423E+00
  5    5    1      O    8   --   6.45762469E+01  8.31546942E+00 -2.10147580E+00  6.31548423E+00
  6    6    3      O    8   --   7.10886496E+01  8.35989742E+00 -2.04975286E+00  6.35115707E+00
  7    7    2      O    8   --   6.67959585E+01  8.31765084E+00 -2.04738231E+00  6.30460195E+00
  8    8    1      O    8   --   6.45762469E+01  8.31546942E+00 -2.10147580E+00  6.31548423E+00
  9    9    3      O    8   --   7.10886496E+01  8.35989742E+00 -2.04975286E+00  6.35115707E+00
  10   10   2      O    8   --   6.67959585E+01  8.31765084E+00 -2.04738231E+00  6.30460195E+00
  11   11   3      O    8   --   7.10886496E+01  8.35989742E+00 -2.04975286E+00  6.35115707E+00
  12   12   3      O    8   --   7.10886496E+01  8.35989742E+00 -2.04975286E+00  6.35115707E+00
  13   13   4      K    19  --   1.66354830E+02  2.42874437E+01  2.02210931E+00  8.76983942E+00
  14   14   4      K    19  --   1.66354830E+02  2.42874437E+01  2.02210931E+00  8.76983942E+00
  15   15   5      K    19  --   1.83877421E+02  1.80229129E+01  2.01021877E+00  8.74267274E+00
  16   16   5      K    19  --   1.83877421E+02  1.80229129E+01  2.01021877E+00  8.74267274E+00
  17   17   5      K    19  --   1.83877421E+02  1.80229129E+01  2.01021877E+00  8.74267274E+00
  18   18   5      K    19  --   1.83877421E+02  1.80229129E+01  2.01021877E+00  8.74267274E+00
  19   19   6      Se   34  --   1.49360930E+02  3.22935339E+01  2.84160544E+00  5.56012942E+00
  20   20   6      Se   34  --   1.49360930E+02  3.22935339E+01  2.84160544E+00  5.56012942E+00
  21   21   6      Se   34  --   1.49360930E+02  3.22935339E+01  2.84160544E+00  5.56012942E+00
  22   22   6      Se   34  --   1.49360930E+02  3.22935339E+01  2.84160544E+00  5.56012942E+00
  23   23   7      Ag   47  --   1.52173302E+02  4.50117338E+01  6.71464228E-01  1.86820702E+01
  24   24   7      Ag   47  --   1.52173302E+02  4.50117338E+01  6.71464228E-01  1.86820702E+01
------------------------------------------------------------------------------------------------
  Sum                            2.77985309E+03  4.39836213E+02 -3.73111542E-11  1.88000001E+02
```

critic2 took 15.6 s, reading the grids included, with 16 threads (AMD EPYC).

| Element | Valence | Mean N | Hirshfeld charge (e) | Bader charge (e) |
| --- | --- | --- | --- | --- |
| K | 9 | 8.752 | +0.248 | +0.851 |
| Ag | 19 | 18.682 | +0.318 | +0.619 |
| Se | 6 | 5.560 | +0.440 | +1.898 |
| O | 6 | 6.324 | -0.324 | -1.161 |

The nominal charges are oxidation states that were assumed with the composition, and not calculated, so they need not be this structure's. Against them the mean Bader charges are K +0.85 for +1 (85%), Ag +0.62 for +1 (62%), Se +1.90 for +4 (47%) and O -1.16 for -2 (58%).

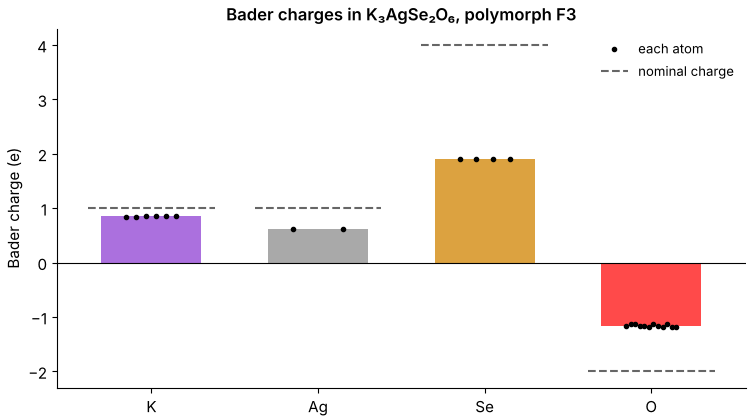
The Bader charge of each atom (dots) and each element's mean (bars), with the assumed nominal charges (dashed).

Neighbours are pairs with no third atom in the sphere that they span, and within 1.2 times either atom's nearest distance, with each distance scaled by the two covalent radii. A contact with under a fifth of the density of the densest one between the same elements is left out, as is one whose line dips twice. Along each pair's straight line the density of all electrons was interpolated, and its least value found. That lies close to the bond critical point of an unbent bond. It is low where closed shells touch, and higher where electrons are shared. Its place divides the distance into two radii.

| Pair | Distance (Å) | In the cell | Least density (e/Å³) | First radius (Å) | Second radius (Å) |
| --- | --- | --- | --- | --- | --- |
| Se–O3 | 1.700 | 4 | 1.438 | 0.82 | 0.88 |
| Se–O2 | 1.712 | 4 | 1.408 | 0.82 | 0.89 |
| Se–O1 | 1.721 | 4 | 1.378 | 0.83 | 0.89 |
| Ag–O2 | 2.293 | 4 | 0.379 | 1.19 | 1.10 |
| Ag–O1 | 2.466 | 4 | 0.262 | 1.28 | 1.18 |
| K1–O1 | 2.661 | 4 | 0.140 | 1.36 | 1.30 |
| K1–O3 | 2.682 | 4 | 0.134 | 1.37 | 1.31 |
| K2–O3 | 2.691 | 4 | 0.125 | 1.37 | 1.32 |
| K1–O1 | 2.718 | 4 | 0.122 | 1.39 | 1.33 |
| K2–O3 | 2.740 | 4 | 0.115 | 1.40 | 1.34 |
| K2–O2 | 2.742 | 4 | 0.112 | 1.40 | 1.34 |
| K2–O3 | 2.771 | 4 | 0.108 | 1.41 | 1.36 |
| K2–O2 | 2.802 | 4 | 0.100 | 1.40 | 1.40 |
| K2–O1 | 2.948 | 4 | 0.065 | 1.50 | 1.44 |
| K2–Ag | 3.544 | 4 | 0.040 | 1.67 | 1.88 |
| K1–Ag | 3.568 | 2 | 0.037 | 1.68 | 1.89 |
| K2–Ag | 3.570 | 4 | 0.039 | 1.64 | 1.93 |
| K1–K2 | 3.521 | 4 | 0.023 | 1.76 | 1.76 |
| K1–K2 | 3.592 | 4 | 0.021 | 1.80 | 1.80 |
| K2–K2 | 3.738 | 2 | 0.019 | 1.87 | 1.87 |
| K2–K2 | 3.778 | 2 | 0.020 | 1.89 | 1.89 |

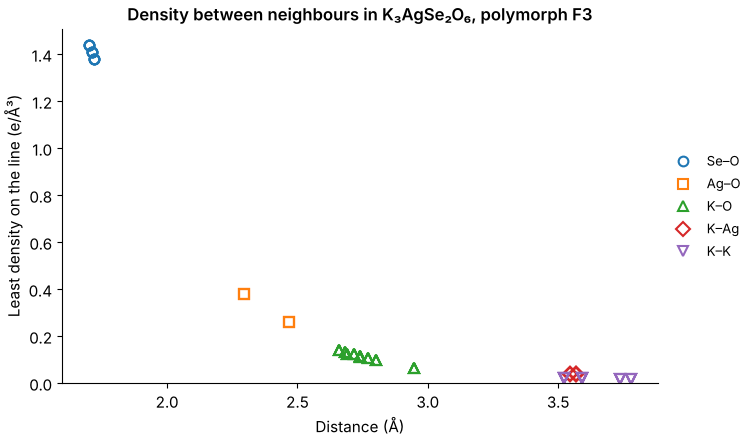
The least electron density on the straight line between each pair of neighbours, against their distance.

This is the density in e/Å³ along the densest contact of each pair of elements, against the share of the way from the first atom to the second.

| Share | Se–O, 1.70 Å | Ag–O, 2.29 Å | K–O, 2.66 Å | K–Ag, 3.54 Å | K–K, 3.52 Å |
| --- | --- | --- | --- | --- | --- |
| 0.15 | 77.2 | 21.4 | 4.96 | 3.54 | 3.58 |
| 0.20 | 32.9 | 13.7 | 3.5 | 1.83 | 1.88 |
| 0.25 | 12.5 | 7.54 | 2.19 | 0.777 | 0.804 |
| 0.30 | 5.04 | 3.66 | 1.19 | 0.308 | 0.321 |
| 0.35 | 2.52 | 1.76 | 0.611 | 0.125 | 0.128 |
| 0.40 | 1.7 | 0.896 | 0.315 | 0.0595 | 0.0548 |
| 0.45 | 1.46 | 0.522 | 0.182 | 0.0409 | 0.0289 |
| 0.50 | 1.45 | 0.39 | 0.14 | 0.0433 | 0.0226 |
| 0.55 | 1.58 | 0.396 | 0.161 | 0.0604 | 0.0287 |
| 0.60 | 1.86 | 0.514 | 0.244 | 0.101 | 0.0546 |
| 0.65 | 2.31 | 0.778 | 0.415 | 0.193 | 0.128 |
| 0.70 | 2.98 | 1.28 | 0.757 | 0.426 | 0.32 |
| 0.75 | 3.9 | 2.15 | 1.44 | 1.11 | 0.801 |
| 0.80 | 5.04 | 3.59 | 2.69 | 3.23 | 1.87 |
| 0.85 | 6.77 | 5.62 | 4.81 | 9.44 | 3.56 |

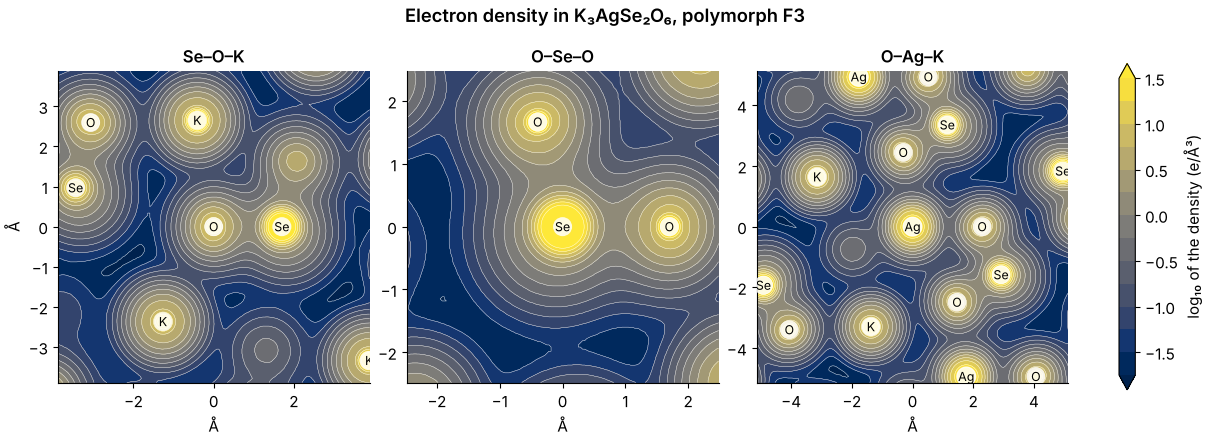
The density of all electrons in planes through Se–O–K, O–Se–O and O–Ag–K, with contours a quarter of a decade apart. Atoms within 0.35 Å of a plane are labelled.

The electron localisation function, ELF, is near 1 where electrons pair, 0.5 in a uniform gas, and near 0 between closed shells. It was found from the smooth valence orbitals on a grid of 32×32×96 points, so it is only qualitative near a nucleus, and means nothing inside the cores. These are its values along the same lines.

| Share | Se–O | Ag–O | K–O | K–Ag | K–K |
| --- | --- | --- | --- | --- | --- |
| 0.25 | 0.62 | 0.62 | 0.87 | 0.83 | 0.84 |
| 0.30 | 0.67 | 0.55 | 0.85 | 0.64 | 0.69 |
| 0.35 | 0.71 | 0.42 | 0.70 | 0.24 | 0.35 |
| 0.40 | 0.74 | 0.25 | 0.38 | 0.04 | 0.07 |
| 0.45 | 0.75 | 0.12 | 0.10 | 0.01 | 0.01 |
| 0.50 | 0.76 | 0.10 | 0.03 | 0.03 | 0.01 |
| 0.55 | 0.77 | 0.17 | 0.12 | 0.06 | 0.01 |
| 0.60 | 0.77 | 0.40 | 0.39 | 0.11 | 0.07 |
| 0.65 | 0.77 | 0.70 | 0.69 | 0.17 | 0.36 |
| 0.70 | 0.74 | 0.83 | 0.83 | 0.26 | 0.69 |
| 0.75 | 0.67 | 0.85 | 0.88 | 0.40 | 0.83 |

| Pair | Mean ELF where the density is least |
| --- | --- |
| Se–O | 0.75 |
| Ag–O | 0.09 |
| K–O | 0.03 |
| K–Ag | 0.02 |
| K–K | 0.01 |

Its maxima above 0.6 that lie over 0.45 Å from every nucleus mark bonding pairs, lone pairs, or the closed outer shell of an anion or a cation. One this close to a heavy atom can lie inside its core. In a void with almost no density the function is unreliable. Those over 0.5 Å beyond the nearest atom's covalent radius aren't listed. This is the highest beside each site.

| Nearest site | ELF | Fractional position | Distance (Å) | Next nearest | Its distance (Å) |
| --- | --- | --- | --- | --- | --- |
| Se | 0.98 | 0.062 0.625 0.938 | 1.00 | O3 | 2.31 |
| O2 | 0.88 | 0.938 0.938 0.583 | 0.59 | Se | 1.95 |
| K2 | 0.88 | 0.625 0.688 0.083 | 0.69 | O3 | 2.45 |
| K1 | 0.88 | 0.344 0.719 0.781 | 0.66 | O3 | 2.38 |
| O3 | 0.88 | 0.625 0.688 0.958 | 0.62 | Se | 1.99 |
| O1 | 0.88 | 0.000 0.406 0.229 | 0.61 | Se | 2.04 |
| Ag | 0.63 | 0.875 0.219 0.760 | 0.53 | O1 | 1.94 |

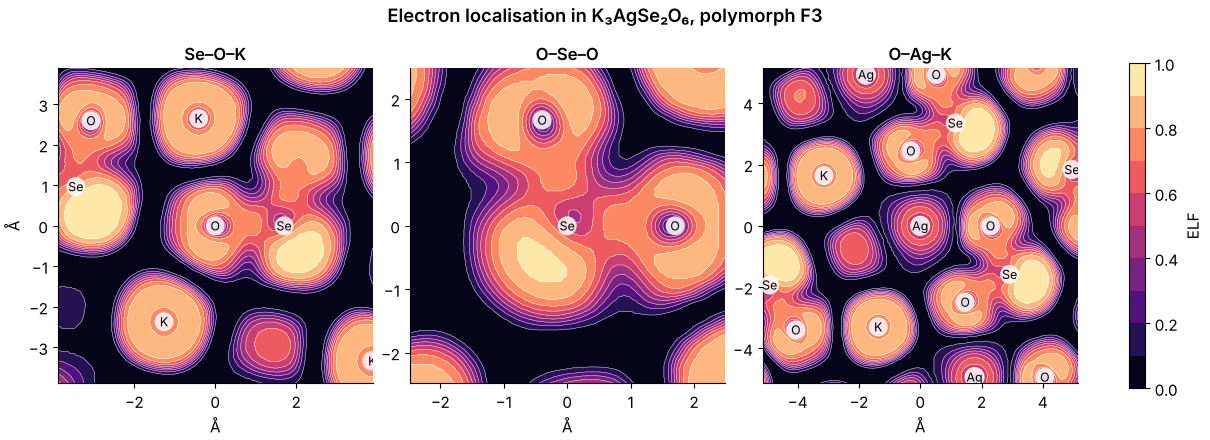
The electron localisation function of the valence electrons in planes through Se–O–K, O–Se–O and O–Ag–K. Atoms within 0.35 Å of a plane are labelled, and values inside their cores mean nothing. Any specks or ragged edges where the density is low are numerical noise.

VASP averages an electron's electrostatic energy in the smooth density over a small sphere round each nucleus. Between atoms of one element, a lower energy tends to bind the core electrons more tightly. It isn't a core level, which also feels exchange and correlation, and the true shape of the atom's own shells inside its sphere. So calculated core levels can split by more or less. These are VASP's values in eV, with the atoms in order of atomic number.

```
 average (electrostatic) potential at core
       1-120.6169       2-120.6440       3-120.6440       4-120.6169       5-120.6169
       6-120.4681       7-120.6440       8-120.6169       9-120.4681      10-120.6440
      11-120.4681      12-120.4681      13 -82.0281      14 -82.0281      15 -82.2517
      16 -82.2517      17 -82.2517      18 -82.2517      19 -61.6654      20 -61.6654
      21 -61.6654      22 -61.6654      23 -94.3939      24 -94.3939
```

| Site | Energy at the core (eV) | Below the element's mean (eV) | Madelung potential of the Bader charges (V) | Of the nominal charges (V) |
| --- | --- | --- | --- | --- |
| K1 | -82.028 | -0.15 | -8.67 | -12.43 |
| K2 | -82.252 | +0.07 | -7.85 | -10.33 |
| Ag | -94.394 | 0.00 | -8.62 | -14.77 |
| Se | -61.665 | 0.00 | -21.31 | -41.35 |
| O1 | -120.617 | +0.04 | +12.26 | +21.91 |
| O2 | -120.644 | +0.07 | +12.67 | +24.05 |
| O3 | -120.468 | -0.11 | +13.60 | +24.32 |

The Madelung potentials are Ewald sums over point charges at the other nuclei. A higher one binds electrons more tightly, but it leaves out the atom's own charge and the shapes of its neighbours, so it need not follow small shifts. Their energy, E = ½ Σ qV, is -8.19 eV per atom with the Bader charges and -27.49 with the nominal ones.

## Thermal expansion and heat capacity of polymorph F3

The phonons here are calculated in the learned interatomic potential that was used for the structure search.

A harmonic crystal doesn't expand. A real one does because its frequencies change with strain, so that straining it can lower the phonons' free energy at the cost of some elastic energy. Two routes are taken. The first expands to first order about the static structure, which gives every direction. The second finds the least of the free energy over several volumes, which also gives the bulk modulus against temperature, but it keeps the static shape of the cell at each volume. Neither includes the change of frequency that the phonons' own amplitudes bring.

Polymorph F3's values are those of ordering F3-1 (C2/c, 24 atoms) alone. It stands for 100% of the weight at 300 K, which is its own and that of any other orderings that weren't calculated and are assigned to it. It is periodic, so disorder among the sites isn't included.

### Polymorph F3

The ordering (C2/c, 24 atoms) was taken from DFT and relaxed again in the learned potential, since phonons need a structure at rest in the forces that are used. Its volume went from 17.164 to 17.388 Å³ per atom, a change of 1.3%, and the furthest that an atom moved within the cell was 0.062 Å. The conventional cell is then a = 7.554, b = 7.311 and c = 15.470 Å, with α = 90.0°, β = 102.4° and γ = 90.0°.

The force constants come from moving each of the 24 atoms of the primitive cell by ±0.02 Å along three axes, in a supercell of 312 atoms whose shortest repeat is 18.7 Å. On a mesh of 12×12×4 wave vectors, which avoids Γ, the frequencies reach 24.48 THz and average 8.52 THz. The lowest is 0.11 THz, so none is imaginary.

The mesh's modes are spread as follows, per atom of the crystal. Each mode is divided among the elements by their shares of its kinetic energy.

| Frequency (THz) | All | O | K | Se | Ag |
| --- | --- | --- | --- | --- | --- |
| 0.00 to 0.82 | 0.0216 | 0.0042 | 0.0047 | 0.0069 | 0.0058 |
| 0.82 to 1.63 | 0.2205 | 0.0336 | 0.0255 | 0.0553 | 0.1061 |
| 1.63 to 2.45 | 0.3067 | 0.0593 | 0.0742 | 0.1055 | 0.0676 |
| 2.45 to 3.26 | 0.2493 | 0.0510 | 0.1047 | 0.0633 | 0.0304 |
| 3.26 to 4.08 | 0.2769 | 0.0599 | 0.1568 | 0.0470 | 0.0132 |
| 4.08 to 4.90 | 0.2703 | 0.0596 | 0.1762 | 0.0290 | 0.0055 |
| 4.90 to 5.71 | 0.2786 | 0.1235 | 0.1266 | 0.0256 | 0.0030 |
| 5.71 to 6.53 | 0.1194 | 0.0624 | 0.0416 | 0.0132 | 0.0021 |
| 6.53 to 7.34 | 0.2134 | 0.1602 | 0.0349 | 0.0093 | 0.0090 |
| 7.34 to 8.16 | 0.0434 | 0.0318 | 0.0016 | 0.0039 | 0.0060 |
| 10.61 to 11.42 | 0.0122 | 0.0108 | 0.0001 | 0.0012 | 0.0000 |
| 11.42 to 12.24 | 0.2766 | 0.2520 | 0.0020 | 0.0218 | 0.0008 |
| 12.24 to 13.06 | 0.0446 | 0.0418 | 0.0003 | 0.0025 | 0.0001 |
| 13.06 to 13.87 | 0.1564 | 0.1260 | 0.0006 | 0.0296 | 0.0002 |
| 13.87 to 14.69 | 0.0103 | 0.0084 | 0.0001 | 0.0018 | 0.0000 |
| 21.22 to 22.03 | 0.1120 | 0.0901 | 0.0000 | 0.0218 | 0.0000 |
| 22.03 to 22.85 | 0.1285 | 0.1035 | 0.0001 | 0.0249 | 0.0000 |
| 22.85 to 23.66 | 0.0919 | 0.0746 | 0.0001 | 0.0172 | 0.0000 |
| 23.66 to 24.48 | 0.1677 | 0.1473 | 0.0001 | 0.0203 | 0.0000 |

#### Heat capacity and entropy

With x = hν/kT, a mode adds k·x²eˣ/(eˣ − 1)² to the heat capacity, k[x/(eˣ − 1) − ln(1 − e⁻ˣ)] to the entropy, and hν/2 + kT ln(1 − e⁻ˣ) to the free energy. These are averaged over the mesh, and given per atom. The mean square frequency is 126.45 THz², which corresponds to a Debye temperature of (h/k)·√(5⟨ν²⟩/3) = 697 K.

| T (K) | Free energy (meV) | Energy (meV) | Entropy (k) | Cv (k) | Cv (J/(g K)) |
| --- | --- | --- | --- | --- | --- |
| 0 | 52.85 | 52.85 | 0.0000 | 0.0000 | 0.0000 |
| 30 | 52.70 | 53.21 | 0.1954 | 0.4055 | 0.0845 |
| 40 | 52.47 | 53.65 | 0.3418 | 0.6215 | 0.1294 |
| 50 | 52.11 | 54.28 | 0.5026 | 0.8239 | 0.1716 |
| 75 | 50.58 | 56.52 | 0.9185 | 1.2313 | 0.2564 |
| 100 | 48.17 | 59.49 | 1.3143 | 1.5182 | 0.3162 |
| 125 | 44.94 | 63.00 | 1.6770 | 1.7304 | 0.3604 |
| 150 | 40.97 | 66.92 | 2.0077 | 1.8967 | 0.3950 |
| 200 | 31.03 | 75.66 | 2.5898 | 2.1477 | 0.4473 |
| 250 | 18.77 | 85.33 | 3.0897 | 2.3304 | 0.4853 |
| 300 | 4.49 | 95.68 | 3.5272 | 2.4669 | 0.5137 |
| 350 | −11.56 | 106.54 | 3.9156 | 2.5698 | 0.5352 |
| 400 | −29.19 | 117.79 | 4.2641 | 2.6479 | 0.5514 |
| 450 | −48.26 | 129.33 | 4.5796 | 2.7080 | 0.5639 |
| 500 | −68.62 | 141.10 | 4.8674 | 2.7547 | 0.5737 |
| 600 | −112.81 | 165.15 | 5.3760 | 2.8210 | 0.5875 |
| 700 | −161.07 | 189.66 | 5.8143 | 2.8644 | 0.5965 |
| 800 | −212.87 | 214.48 | 6.1989 | 2.8940 | 0.6027 |
| 900 | −267.78 | 239.51 | 6.5410 | 2.9150 | 0.6071 |
| 1000 | −325.50 | 264.70 | 6.8490 | 2.9304 | 0.6103 |

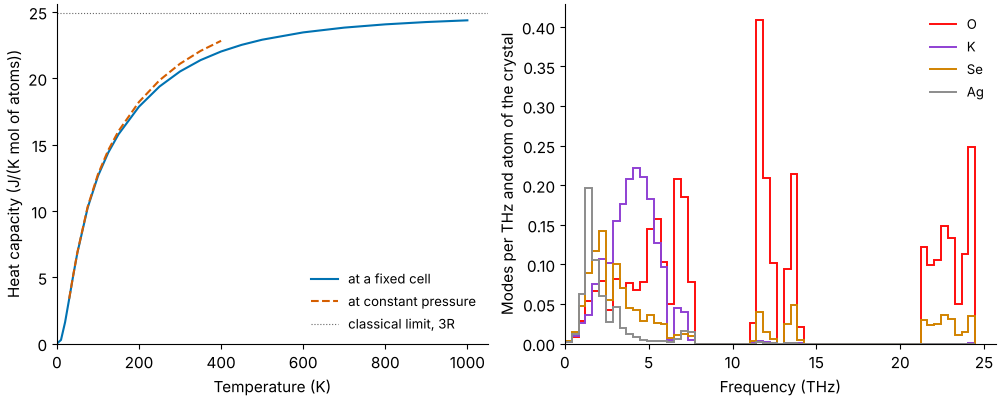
The lattice's heat capacity in F3 (left), and the density of the phonons from which it comes, divided among the elements by their shares of each mode's kinetic energy (right). The curve at constant pressure ends before the strain from warming passes 1.7% in the mean or 3% in one direction.

#### Stiffness

The cell was strained by ±0.6% in each of the six Voigt directions, with shears as engineering strains, and its atoms were relaxed each time. x, y and z are the Cartesian axes in which the conventional cell's unit vectors are a = (1.000, 0.000, 0.000), b = (0.000, 1.000, 0.000), c = (−0.214, 0.000, 0.977). Stresses are in GPa, and positive in tension.

| Strain | xx | yy | zz | yz | xz | xy | Energy (meV/atom) | Largest shift (Å) |
| --- | --- | --- | --- | --- | --- | --- | --- | --- |
| +xx | 0.344 | 0.125 | 0.112 | 0.000 | −0.019 | 0.000 | 0.113 | 0.012 |
| −xx | −0.359 | −0.131 | −0.116 | 0.000 | 0.017 | 0.000 | 0.117 | 0.012 |
| +yy | 0.128 | 0.192 | 0.088 | 0.000 | −0.015 | 0.000 | 0.063 | 0.020 |
| −yy | −0.131 | −0.200 | −0.092 | 0.000 | 0.016 | 0.000 | 0.065 | 0.021 |
| +zz | 0.113 | 0.088 | 0.206 | 0.000 | −0.035 | 0.000 | 0.068 | 0.015 |
| −zz | −0.115 | −0.091 | −0.223 | 0.000 | 0.036 | 0.000 | 0.072 | 0.015 |
| +yz | −0.001 | 0.000 | −0.001 | 0.066 | 0.000 | −0.020 | 0.021 | 0.009 |
| −yz | −0.001 | 0.000 | −0.001 | −0.066 | 0.000 | 0.020 | 0.021 | 0.009 |
| +xz | −0.018 | −0.016 | −0.037 | 0.000 | 0.108 | 0.000 | 0.035 | 0.006 |
| −xz | 0.018 | 0.015 | 0.035 | 0.000 | −0.109 | 0.000 | 0.035 | 0.006 |
| +xy | 0.005 | 0.003 | 0.000 | −0.021 | −0.001 | 0.086 | 0.029 | 0.008 |
| −xy | 0.005 | 0.003 | −0.001 | 0.021 | −0.001 | −0.086 | 0.029 | 0.008 |

Each column of the stiffness is the difference between two such stresses over 0.012. So C₁₁ = (0.344 − (−0.359))/0.012 = 58.6 GPa. Making the matrix symmetric and giving it the relaxed structure's symmetry changes no entry by more than 0.2 GPa.

| C (GPa) | xx | yy | zz | yz | xz | xy |
| --- | --- | --- | --- | --- | --- | --- |
| xx | 58.6 | 21.5 | 19.0 | 0.0 | −3.0 | 0.0 |
| yy | 21.5 | 32.7 | 14.9 | 0.0 | −2.6 | 0.0 |
| zz | 19.0 | 14.9 | 35.8 | 0.0 | −6.0 | 0.0 |
| yz | 0.0 | 0.0 | 0.0 | 11.0 | 0.0 | −3.4 |
| xz | −3.0 | −2.6 | −6.0 | 0.0 | 18.1 | 0.0 |
| xy | 0.0 | 0.0 | 0.0 | −3.4 | 0.0 | 14.4 |

Its least eigenvalue is 8.9 GPa, so it resists every strain. Its inverse is the compliance S, and one over the sum of S's upper left nine entries is the static bulk modulus under even pressure, 23.2 GPa.

#### Grüneisen parameters

The force constants were calculated again in each of the twelve strained cells. A mode with eigenvector e and angular frequency ω then has γᵢ = −⟨e|∂D/∂εᵢ|e⟩/(2ω²) = −∂ln ω/∂εᵢ, where D is the dynamical matrix, and its volume parameter is the mean of γ along x, y and z. The optical modes at Γ are these. Each tensor is given the relaxed structure's symmetry, since a supercell can have less. Modes within 0.005 THz share their mean. No separate long-range electric term is added to the phonons, so the splitting of longitudinal from transverse optical modes is missing at Γ and rough near it.

| Mode | THz | Mostly | γ xx | γ yy | γ zz | γ volume |
| --- | --- | --- | --- | --- | --- | --- |
| 4 | 0.80 | Ag 41% | 1.34 | 0.09 | 2.79 | 1.41 |
| 5 | 0.97 | Ag 43% | 1.76 | 1.52 | 2.84 | 2.04 |
| 6 | 1.48 | Se 44% | 0.20 | −1.04 | 1.25 | 0.13 |
| 7 | 1.56 | Ag 39% | 0.22 | 0.61 | 5.02 | 1.95 |
| 8 | 1.66 | Se 36% | 1.55 | −1.01 | 1.97 | 0.84 |
| 9 | 1.79 | Se 50% | −0.66 | −0.27 | 0.86 | −0.02 |
| 10 | 1.96 | Ag 63% | 0.48 | 0.96 | 0.89 | 0.78 |
| 11 | 1.97 | Se 33% | 0.48 | 0.96 | 0.89 | 0.78 |
| 12 | 2.00 | Se 33% | 0.07 | 0.76 | 0.62 | 0.48 |
| 13 | 2.14 | Se 55% | 2.26 | −0.27 | 1.66 | 1.22 |
| 14 | 2.27 | K 45% | −0.75 | 0.18 | −0.40 | −0.33 |
| 15 | 2.32 | Se 39% | 0.47 | 0.17 | 2.16 | 0.93 |
| 16 | 2.34 | K 54% | −0.30 | −0.57 | 1.82 | 0.32 |
| 17 | 2.69 | K 53% | −0.84 | 0.42 | 0.41 | 0.00 |
| 18 | 2.81 | K 57% | −0.86 | −0.96 | 3.84 | 0.67 |
| 19 | 2.85 | K 55% | −0.75 | 0.18 | 0.17 | −0.13 |
| 20 | 2.93 | Se 32% | −1.83 | −1.77 | 0.89 | −0.90 |
| 21 | 3.00 | Ag 32% | −2.35 | −1.34 | 1.01 | −0.89 |
| 22 | 3.07 | K 42% | −2.80 | −0.92 | 1.29 | −0.81 |
| 23 | 3.40 | K 40% | −1.03 | −0.85 | 0.61 | −0.42 |
| 24 | 3.67 | K 41% | −1.71 | −0.41 | 1.87 | −0.09 |
| 25 | 3.93 | K 61% | −0.02 | 0.78 | 1.59 | 0.79 |
| 26 | 3.96 | K 79% | 0.46 | 0.68 | 3.26 | 1.47 |
| 27 | 4.00 | K 76% | 0.81 | 1.47 | 1.71 | 1.33 |
| 28 | 4.17 | K 54% | 0.21 | 0.55 | 0.94 | 0.57 |
| 29 | 4.35 | K 73% | 1.60 | 1.64 | 0.79 | 1.34 |
| 30 | 4.39 | K 81% | 1.94 | 1.83 | 1.00 | 1.59 |
| 31 | 4.54 | K 75% | 1.46 | 1.50 | 1.49 | 1.48 |
| 32 | 4.56 | K 64% | 1.82 | 1.72 | 0.28 | 1.27 |
| 33 | 4.97 | K 52% | 0.65 | 0.47 | 1.32 | 0.81 |
| 34 | 5.04 | K 58% | 1.39 | 0.77 | 0.81 | 0.99 |
| 35 | 5.53 | K 55% | 3.83 | 1.99 | 0.49 | 2.10 |
| 36 | 5.58 | K 52% | 4.59 | 2.43 | 0.62 | 2.55 |
| 37 | 5.65 | O 63% | 5.59 | 3.03 | 0.10 | 2.91 |
| 38 | 5.71 | O 57% | 5.80 | 3.01 | 0.33 | 3.05 |
| 39 | 5.79 | K 64% | 2.00 | 1.19 | 1.00 | 1.40 |
| 40 | 5.85 | K 55% | 3.13 | 1.78 | 0.84 | 1.92 |
| 41 | 6.65 | O 80% | 0.96 | 0.38 | 1.35 | 0.90 |
| 42 | 6.83 | O 83% | −0.95 | −0.92 | 1.34 | −0.18 |
| 43 | 6.91 | O 70% | 1.00 | 0.76 | 1.51 | 1.09 |
| 44 | 6.99 | O 90% | 0.03 | 0.52 | 1.96 | 0.83 |
| 45 | 7.11 | O 85% | 1.53 | 1.32 | 1.43 | 1.43 |
| 46 | 7.19 | O 68% | 1.50 | 1.39 | 1.83 | 1.57 |
| 47 | 7.32 | O 72% | 0.71 | 0.82 | 1.69 | 1.07 |
| 48 | 7.47 | O 66% | 0.06 | 0.14 | 1.52 | 0.57 |
| 49 | 11.33 | O 89% | 0.84 | 0.41 | 0.11 | 0.46 |
| 50 | 11.47 | O 88% | 0.90 | 0.46 | 0.20 | 0.52 |
| 51 | 11.48 | O 89% | 0.91 | 0.45 | 0.18 | 0.51 |
| 52 | 11.57 | O 89% | 0.98 | 0.45 | 0.23 | 0.55 |
| 53 | 11.72 | O 92% | 0.09 | 0.34 | 0.57 | 0.33 |
| 54 | 11.76 | O 91% | 0.15 | 0.38 | 0.56 | 0.36 |
| 55 | 11.92 | O 93% | 0.11 | 0.19 | 0.47 | 0.25 |
| 56 | 11.95 | O 93% | 0.13 | 0.25 | 0.53 | 0.30 |
| 57 | 13.27 | O 77% | 0.19 | 0.04 | 0.21 | 0.15 |
| 58 | 13.57 | O 81% | 0.23 | 0.09 | 0.38 | 0.24 |
| 59 | 13.66 | O 80% | 0.26 | 0.10 | 0.39 | 0.25 |
| 60 | 13.75 | O 83% | 0.19 | 0.14 | 0.40 | 0.24 |
| 61 | 21.55 | O 80% | 0.12 | 0.05 | −0.01 | 0.05 |
| 62 | 21.57 | O 81% | 0.06 | 0.02 | −0.03 | 0.01 |
| 63 | 21.58 | O 80% | 0.06 | 0.02 | −0.03 | 0.01 |
| 64 | 22.05 | O 81% | 0.09 | 0.05 | 0.08 | 0.07 |
| 65 | 22.45 | O 80% | 0.17 | 0.13 | 0.14 | 0.15 |
| 66 | 22.95 | O 80% | 0.16 | 0.13 | 0.07 | 0.12 |
| 67 | 23.05 | O 80% | 0.18 | 0.14 | 0.16 | 0.16 |
| 68 | 23.22 | O 80% | 0.11 | 0.08 | 0.10 | 0.10 |
| 69 | 23.88 | O 89% | 0.15 | 0.10 | 0.14 | 0.13 |
| 70 | 23.95 | O 89% | 0.15 | 0.11 | 0.13 | 0.13 |
| 71 | 23.96 | O 89% | 0.15 | 0.10 | 0.12 | 0.13 |
| 72 | 24.02 | O 89% | 0.13 | 0.11 | 0.13 | 0.13 |

Over the whole mesh, with the branches numbered by frequency at each wave vector:

| Branch | Range (THz) | Mean γ | Its standard deviation | Heat capacity at 300 K (k) | Mostly |
| --- | --- | --- | --- | --- | --- |
| 1 | 0.11 to 1.39 | −1.77 | 2.09 | 0.998 | Ag 38% |
| 2 | 0.20 to 1.47 | −1.25 | 2.02 | 0.997 | Ag 45% |
| 3 | 0.40 to 1.55 | −1.13 | 2.00 | 0.997 | Ag 47% |
| 4 | 0.64 to 1.58 | −1.34 | 1.99 | 0.996 | Ag 50% |
| 5 | 0.79 to 1.70 | −0.81 | 1.64 | 0.995 | Ag 56% |
| 6 | 1.21 to 1.77 | −0.42 | 1.56 | 0.995 | Ag 50% |
| 7 | 1.50 to 1.94 | −0.46 | 1.14 | 0.994 | Se 33% |
| 8 | 1.59 to 1.99 | −0.24 | 0.89 | 0.993 | Se 33% |
| 9 | 1.77 to 2.17 | −0.11 | 0.75 | 0.992 | Se 35% |
| 10 | 1.85 to 2.24 | 0.27 | 0.45 | 0.991 | Se 36% |
| 11 | 1.98 to 2.38 | 0.42 | 0.35 | 0.990 | Se 37% |
| 12 | 2.01 to 2.44 | 0.56 | 0.36 | 0.989 | Se 39% |
| 13 | 2.14 to 2.72 | 0.61 | 0.25 | 0.988 | K 33% |
| 14 | 2.25 to 2.81 | 0.62 | 0.20 | 0.987 | K 36% |
| 15 | 2.31 to 2.97 | 0.53 | 0.29 | 0.984 | K 45% |
| 16 | 2.36 to 3.07 | 0.55 | 0.39 | 0.983 | K 42% |
| 17 | 2.58 to 3.21 | 0.30 | 0.50 | 0.981 | K 37% |
| 18 | 2.61 to 3.29 | 0.55 | 0.55 | 0.980 | K 43% |
| 19 | 2.89 to 3.46 | 0.57 | 0.60 | 0.978 | K 48% |
| 20 | 2.92 to 3.52 | 0.58 | 0.56 | 0.977 | K 49% |
| 21 | 3.00 to 3.62 | 0.76 | 0.51 | 0.975 | K 51% |
| 22 | 3.08 to 3.73 | 0.78 | 0.47 | 0.974 | K 50% |
| 23 | 3.40 to 3.94 | 1.15 | 0.56 | 0.971 | K 58% |
| 24 | 3.58 to 4.05 | 1.16 | 0.49 | 0.969 | K 57% |
| 25 | 3.79 to 4.19 | 1.28 | 0.28 | 0.967 | K 62% |
| 26 | 3.92 to 4.24 | 1.37 | 0.28 | 0.966 | K 67% |
| 27 | 3.98 to 4.33 | 1.20 | 0.40 | 0.964 | K 63% |
| 28 | 4.10 to 4.44 | 1.11 | 0.45 | 0.962 | K 61% |
| 29 | 4.29 to 4.61 | 1.28 | 0.26 | 0.959 | K 65% |
| 30 | 4.37 to 4.70 | 1.36 | 0.26 | 0.957 | K 70% |
| 31 | 4.47 to 4.83 | 1.40 | 0.22 | 0.955 | K 67% |
| 32 | 4.50 to 4.86 | 1.34 | 0.20 | 0.954 | K 65% |
| 33 | 4.79 to 5.09 | 1.38 | 0.35 | 0.949 | K 58% |
| 34 | 4.88 to 5.18 | 1.47 | 0.36 | 0.948 | K 57% |
| 35 | 4.97 to 5.54 | 2.18 | 0.54 | 0.944 | O 48% |
| 36 | 5.01 to 5.59 | 2.15 | 0.53 | 0.943 | O 48% |
| 37 | 5.05 to 5.66 | 2.36 | 0.34 | 0.940 | O 55% |
| 38 | 5.08 to 5.74 | 2.16 | 0.45 | 0.939 | O 51% |
| 39 | 5.23 to 5.86 | 0.97 | 0.59 | 0.934 | O 49% |
| 40 | 5.54 to 5.92 | 1.30 | 0.33 | 0.932 | K 52% |
| 41 | 5.55 to 6.67 | 0.78 | 0.51 | 0.928 | O 51% |
| 42 | 5.60 to 6.79 | 0.38 | 0.27 | 0.923 | O 74% |
| 43 | 6.57 to 6.99 | 1.25 | 0.13 | 0.910 | O 74% |
| 44 | 6.60 to 7.04 | 1.36 | 0.10 | 0.908 | O 80% |
| 45 | 6.68 to 7.15 | 1.45 | 0.10 | 0.903 | O 75% |
| 46 | 6.72 to 7.27 | 1.44 | 0.06 | 0.901 | O 75% |
| 47 | 7.00 to 7.50 | 0.72 | 0.10 | 0.894 | O 73% |
| 48 | 7.02 to 7.58 | 0.61 | 0.05 | 0.892 | O 70% |
| 49 | 11.34 to 11.56 | 0.52 | 0.03 | 0.761 | O 89% |
| 50 | 11.41 to 11.61 | 0.51 | 0.03 | 0.760 | O 90% |
| 51 | 11.47 to 11.73 | 0.49 | 0.04 | 0.757 | O 90% |
| 52 | 11.50 to 11.81 | 0.51 | 0.05 | 0.753 | O 90% |
| 53 | 11.72 to 11.94 | 0.36 | 0.07 | 0.748 | O 93% |
| 54 | 11.76 to 12.02 | 0.38 | 0.05 | 0.746 | O 93% |
| 55 | 11.92 to 12.58 | 0.30 | 0.02 | 0.733 | O 93% |
| 56 | 11.94 to 12.60 | 0.31 | 0.02 | 0.732 | O 93% |
| 57 | 13.28 to 13.49 | 0.21 | 0.03 | 0.692 | O 79% |
| 58 | 13.37 to 13.60 | 0.22 | 0.02 | 0.688 | O 81% |
| 59 | 13.55 to 13.89 | 0.20 | 0.02 | 0.681 | O 81% |
| 60 | 13.62 to 14.14 | 0.22 | 0.03 | 0.677 | O 82% |
| 61 | 21.25 to 21.67 | 0.01 | 0.01 | 0.407 | O 81% |
| 62 | 21.45 to 21.92 | 0.04 | 0.01 | 0.401 | O 80% |
| 63 | 21.66 to 22.16 | 0.03 | 0.01 | 0.390 | O 81% |
| 64 | 22.00 to 22.48 | 0.06 | 0.02 | 0.382 | O 81% |
| 65 | 22.46 to 22.74 | 0.11 | 0.02 | 0.372 | O 80% |
| 66 | 22.63 to 23.06 | 0.10 | 0.02 | 0.366 | O 81% |
| 67 | 22.77 to 23.48 | 0.11 | 0.02 | 0.358 | O 81% |
| 68 | 22.90 to 23.71 | 0.11 | 0.01 | 0.352 | O 82% |
| 69 | 23.84 to 24.19 | 0.14 | 0.01 | 0.332 | O 89% |
| 70 | 23.92 to 24.27 | 0.15 | 0.01 | 0.327 | O 88% |
| 71 | 23.96 to 24.40 | 0.15 | 0.01 | 0.325 | O 88% |
| 72 | 23.97 to 24.48 | 0.17 | 0.02 | 0.323 | O 87% |

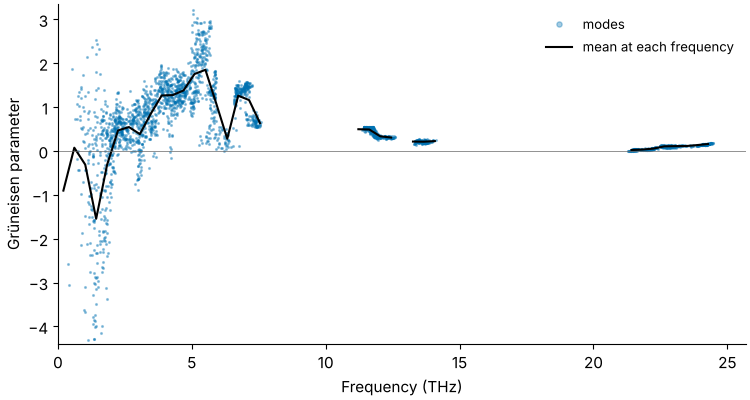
The volume Grüneisen parameters of 2,500 modes of F3 picked at random from the mesh, of which 14 lie outside the plot. A positive one softens as the crystal swells. Modes with a negative one hold 12.2% of the heat capacity at 300 K.

#### Expansion to first order

Warming at a fixed cell builds up a thermal pressure, positive in compression, whose slope with temperature is Σ c·γᵢ/V over the modes, where c is a mode's heat capacity. Letting the cell yield turns that into α = S·Σ c·γ/V. At 300 K, Cv = 2.4669 k per atom and V = 17.388 Å³ per atom, so Cv/V = 1.9588 MPa/K.

| Direction | γ, weighted by heat capacity | Thermal pressure's slope (MPa/K) | α (10⁻⁶/K) |
| --- | --- | --- | --- |
| xx | 0.433 | 0.849 | −2.54 |
| yy | 0.242 | 0.474 | −15.54 |
| zz | 1.127 | 2.208 | 77.79 |
| yz | 0.000 | 0.000 | 0.00 |
| xz | 0.242 | 0.474 | 49.23 |
| xy | 0.000 | 0.000 | 0.00 |

The first three add up to a volume coefficient of 59.7×10⁻⁶/K, and the shears are engineering strains. The tensor's principal values are −15.5, −9.5, 84.7×10⁻⁶/K. Zero-point motion alone swells the static cell by 0.90% in volume. The heat capacity at constant pressure adds T·V·α·C·α, which is 0.0701 k per atom at 300 K.

| T (K) | γ = αBV/Cv | α along a (10⁻⁶/K) | along b | along c | α volume | Volume over the static one (%) | Cp (J/(K mol of atoms)) |
| --- | --- | --- | --- | --- | --- | --- | --- |
| 30 | 0.295 | −9.69 | −18.52 | 26.04 | 4.10 | 0.907 | 3.383 |
| 40 | 0.443 | −11.29 | −21.35 | 33.93 | 9.42 | 0.914 | 5.191 |
| 50 | 0.550 | −11.39 | −22.05 | 39.52 | 15.51 | 0.926 | 6.888 |
| 75 | 0.692 | −9.45 | −20.95 | 48.26 | 29.18 | 0.983 | 10.319 |
| 100 | 0.745 | −7.46 | −19.47 | 53.34 | 38.72 | 1.068 | 12.754 |
| 125 | 0.761 | −6.03 | −18.36 | 56.60 | 45.09 | 1.174 | 14.573 |
| 150 | 0.761 | −5.01 | −17.56 | 58.79 | 49.45 | 1.292 | 16.012 |
| 200 | 0.745 | −3.74 | −16.54 | 61.45 | 54.81 | 1.554 | 18.214 |
| 250 | 0.725 | −3.00 | −15.93 | 62.93 | 57.84 | 1.836 | 19.847 |
| 300 | 0.707 | −2.54 | −15.54 | 63.83 | 59.71 | 2.131 | 21.094 |
| 350 | 0.693 | −2.23 | −15.27 | 64.42 | 60.95 | 2.433 | 22.061 |
| 400 | 0.682 | −2.01 | −15.08 | 64.82 | 61.80 | 2.740 | 22.821 |

Under 30 K the mesh is too coarse for the few modes that count. By 450 K the strain from warming has passed 1.7% in the mean or 3% in one direction, and a theory of first order gives no value.

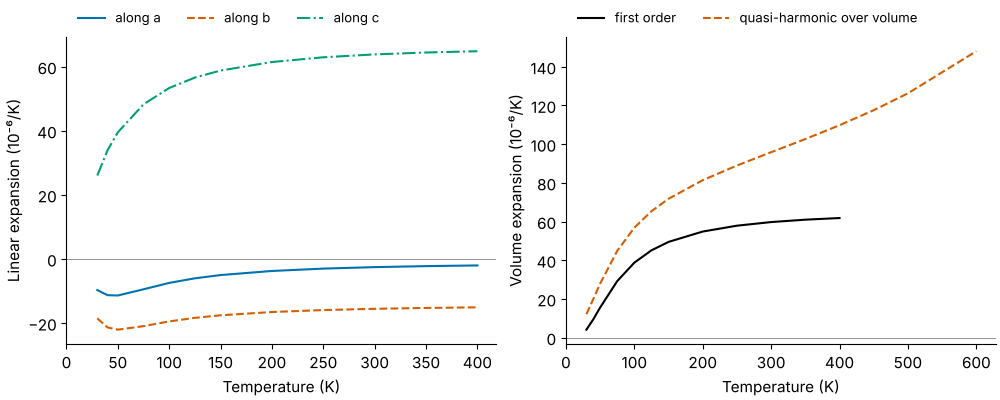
The coefficients of thermal expansion of F3, along the conventional cell's axes to first order (left) and of its volume (right). The first-order curves end before the strain from warming passes 1.7% in the mean or 3% in one direction. The quasi-harmonic curve ends where its least free energy leaves the volumes in the fit, or at 1,000 K.

#### The quasi-harmonic approximation over volume

At each of these volumes the cell's shape and the atoms were relaxed in the static potential, and the phonons were calculated again. Energies are in meV per atom, the static one being measured from the static minimum.

| Change (%) | Volume (Å³/atom) | Static energy | Static pressure (GPa) | Lowest mode (THz) | Mean (THz) | Phonons' free energy at 0 K | 300 K | 600 K | 900 K | In the fit |
| --- | --- | --- | --- | --- | --- | --- | --- | --- | --- | --- |
| −3.5 | 16.780 | 1.68 | 0.928 | 0.16 | 8.699 | 53.96 | 7.76 | −106.58 | −258.52 | no |
| −2.0 | 17.040 | 0.53 | 0.497 | 0.12 | 8.605 | 53.38 | 5.92 | −110.11 | −263.77 | no |
| −1.0 | 17.214 | 0.13 | 0.241 | 0.10 | 8.557 | 53.09 | 5.03 | −111.80 | −266.28 | no |
| 0.0 | 17.388 | 0.00 | 0.000 | 0.11 | 8.520 | 52.85 | 4.49 | −112.81 | −267.79 | yes |
| 1.0 | 17.562 | 0.12 | −0.223 | 0.13 | 8.488 | 52.66 | 4.08 | −113.57 | −268.90 | yes |
| 2.0 | 17.736 | 0.48 | −0.431 | 0.13 | 8.447 | 52.40 | 3.36 | −114.94 | −270.94 | yes |
| 3.5 | 17.997 | 1.42 | −0.715 | 0.12 | 8.388 | 52.04 | 2.28 | −117.01 | −274.01 | yes |
| 5.0 | 18.258 | 2.79 | −0.974 | 0.11 | 8.333 | 51.69 | 1.28 | −118.92 | −276.85 | yes |
| 7.0 | 18.605 | 5.23 | −1.273 | 0.08 | 8.263 | 51.26 | 0.01 | −121.35 | −280.47 | yes |
| 9.5 | 19.040 | 9.15 | −1.609 | 0.10i | 8.177 | 50.72 | −1.71 | −124.65 | −285.38 | no |

Modes that are imaginary or under 0.1 THz are left out of the sums, and take their entropy with them. So the fit uses the longest run of volumes round the static one in which a real lowest mode keeps a third of its frequency, the share that is left out changes by under 0.05%, the cell relaxed, and the results lie on smooth curves.

The static energy is fitted by a third-order Birch–Murnaghan curve, which gives the calculated pressures within 0.01 GPa, and the phonons' free energy by a parabola, which misses it at 300 K by at most 0.127 meV per atom. Their sum F is least at the equilibrium volume. There B = V·∂²F/∂V², α = (∂s/∂V)/B with s the entropy, and Cp = Cv + T·V·B·α².

| T (K) | Volume (Å³/atom) | B (GPa) | α volume (10⁻⁶/K) | The same to first order | Cp (J/(K mol of atoms)) |
| --- | --- | --- | --- | --- | --- |
| 0 | 17.5588 | 22.0 | 0.0 | 0.0 | 0.000 |
| 50 | 17.5680 | 21.8 | 27.9 | 15.5 | 6.936 |
| 75 | 17.5841 | 21.6 | 44.8 | 29.2 | 10.367 |
| 100 | 17.6066 | 21.3 | 56.8 | 38.7 | 12.790 |
| 125 | 17.6337 | 20.9 | 65.3 | 45.1 | 14.594 |
| 150 | 17.6638 | 20.6 | 71.7 | 49.5 | 16.023 |
| 200 | 17.7320 | 19.9 | 81.4 | 54.8 | 18.213 |
| 250 | 17.8074 | 19.2 | 88.9 | 57.8 | 19.850 |
| 300 | 17.8899 | 18.4 | 95.8 | 59.7 | 21.119 |
| 350 | 17.9791 | 17.6 | 102.6 | 60.9 | 22.126 |
| 400 | 18.0746 | 16.8 | 109.8 | 61.8 | 22.950 |
| 450 | 18.1778 | 16.0 | 117.6 | none | 23.651 |
| 500 | 18.2888 | 15.1 | 126.3 | none | 24.275 |
| 600 | 18.5402 | 13.3 | 148.0 | none | 25.442 |

By 700 K the least free energy has left the volumes in the fit, and no value is given.

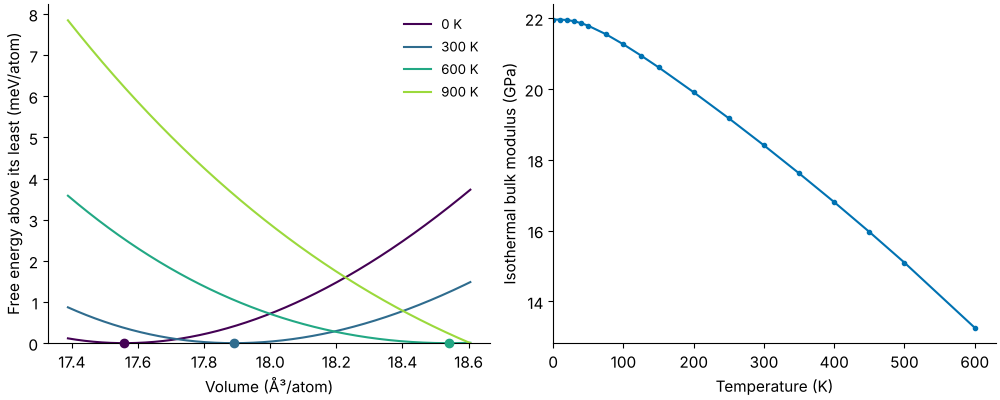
The fitted quasi-harmonic free energy of F3 against volume, each curve measured from its own lowest value, with a dot on each minimum that lies inside the range (left). The bulk modulus is the curvature at the minimum (right).

#### Error bars

The first-order calculation was repeated with a supercell of 192 atoms, a mesh of 10×10×4 and strains of ±1.0%. Its lowest mode is 0.45i THz. At 300 K the two runs give the following.

| Run | α along a (10⁻⁶/K) | along b | along c | α volume | γ = αBV/Cv | Static B (GPa) | Cp (J/(K mol of atoms)) | Entropy (J/(K mol of atoms)) |
| --- | --- | --- | --- | --- | --- | --- | --- | --- |
| Main | −2.54 | −15.54 | 63.83 | 59.71 | 0.71 | 23.19 | 21.09 | 29.33 |
| Repeated | 9.00 | 0.19 | 53.75 | 76.23 | 0.90 | 23.14 | 21.10 | 29.31 |

The fit over volume was repeated without an outer volume.

| Fit | B (GPa) | α volume (10⁻⁶/K) |
| --- | --- | --- |
| All volumes | 18.41 | 95.81 |
| Without the smallest | 21.09 | 90.21 |
| Without the largest | 14.75 | 125.85 |

The potential was tested against r²SCAN+rVV10 in a cell of 24 atoms of F3, at rest and with every atom moved at random by about 0.06 Å along each axis, one way and then the opposite way. The part of the forces that changes sign is harmonic, and the part that keeps its sign is anharmonic.

| Part | DFT's rms force (eV/Å) | The potential's over DFT's, by least squares | Rms miss |
| --- | --- | --- | --- |
| Harmonic | 1.2845 | 0.99 | 3% |
| Anharmonic | 0.4502 | 0.98 | 3% |

Scaling each set of constants to match DFT gives a further row. The expansion goes as the cubic constants over the square of the harmonic ones, γ as their plain ratio, B as the harmonic ones, and the entropy as −1.5R times their logarithm.

| Value | Source | Arithmetic | Change |
| --- | --- | --- | --- |
| Volume expansion, first order (10⁻⁶/K) | supercell, mesh and strain | 76.23 − 59.71 | 16.52 |
| Volume expansion, first order (10⁻⁶/K) | the two theories | 95.81 − 59.71 | 36.10 |
| Volume expansion, first order (10⁻⁶/K) | the potential against DFT | 59.71 × (0.99²/0.98 − 1) | 0.01 |
| Volume expansion, quasi-harmonic over volume (10⁻⁶/K) | the two theories | 59.71 − 95.81 | −36.10 |
| Volume expansion, quasi-harmonic over volume (10⁻⁶/K) | the fit's range | 125.85 − 95.81 | 30.04 |
| Volume expansion, quasi-harmonic over volume (10⁻⁶/K) | the potential against DFT | 95.81 × (0.99²/0.98 − 1) | 0.01 |
| Grüneisen parameter, αBV/Cv | supercell, mesh and strain | 0.90 − 0.71 | 0.19 |
| Grüneisen parameter, αBV/Cv | the two theories | 36.10 × 0.0118, which is BV/Cv in 10⁶ K | 0.43 |
| Grüneisen parameter, αBV/Cv | the potential against DFT | 0.71 × (0.99/0.98 − 1) | 0.01 |
| Cp (J/(K mol of atoms)) | supercell, mesh and strain | 21.10 − 21.09 | 0.01 |
| Cp (J/(K mol of atoms)) | the expansion's bar | 2 × 39.70/109.75 × 0.58, which is Cp − Cv; 109.75 is the sum of the principal expansions without their signs | 0.42 |
| Vibrational entropy (J/(K mol of atoms)) | supercell, mesh and strain | 29.31 − 29.33 | −0.02 |
| Vibrational entropy (J/(K mol of atoms)) | the potential against DFT | 1.5R × ln 0.99 | −0.13 |
| Static bulk modulus (GPa) | supercell, mesh and strain | 23.14 − 23.19 | −0.05 |
| Static bulk modulus (GPa) | the potential against DFT | 23.19 × (1/0.99 − 1) | 0.23 |
| Bulk modulus, quasi-harmonic over volume (GPa) | the fit's range | 14.75 − 18.41 | −3.66 |
| Bulk modulus, quasi-harmonic over volume (GPa) | the potential against DFT | 18.41 × (1/0.99 − 1) | 0.19 |

A value's bar is the root of the sum of the squares of its changes, and at least one in the last place that is printed.

### The polymorph's values

| At 300 K | Value | Error bar | The bar covers |
| --- | --- | --- | --- |
| Volume expansion, first order (10⁻⁶/K) | 59.7 | ±39.7 | supercell, mesh and strain; the two theories; the potential against DFT |
| Volume expansion, quasi-harmonic over volume (10⁻⁶/K) | 95.8 | ±47.0 | the two theories; the fit's range; the potential against DFT |
| Grüneisen parameter, αBV/Cv | 0.71 | ±0.47 | supercell, mesh and strain; the two theories; the potential against DFT |
| Cp (J/(K mol of atoms)) | 21.09 | ±0.42 | supercell, mesh and strain; the expansion's bar |
| Vibrational entropy (J/(K mol of atoms)) | 29.33 | ±0.13 | supercell, mesh and strain; the potential against DFT |
| Static bulk modulus (GPa) | 23.2 | ±0.2 | supercell, mesh and strain; the potential against DFT |
| Bulk modulus, quasi-harmonic over volume (GPa) | 18.4 | ±3.7 | the fit's range; the potential against DFT |
| Cp (J/(g K)) | 0.528 | ±0.011 | supercell, mesh and strain; the expansion's bar |
| Debye temperature of the hot limit, from the mean square frequency (K) | 697 | not calculated | nothing |

The linear expansion of F3 at 300 K, to first order and in 10⁻⁶/K, is:

| Run | Along a | Along b | Along c | Least principal value | Middle | Greatest |
| --- | --- | --- | --- | --- | --- | --- |
| Main | −2.5 | −15.5 | 63.8 | −15.5 | −9.5 | 84.7 |
| Repeated with other settings | 9.0 | 0.2 | 53.7 | −0.6 | 0.2 | 76.6 |

As a test, six supercells were drawn from the harmonic phonons' own distribution of displacements, with zero-point motion. This is the rms force that the harmonic constants miss in them, as a share of the whole, at the first of 100, 300 and 600 K where it passes 40%. A large share need not shift an element's mean frequency much.

| T (K) | All atoms of F3 | O | K | Se | Ag |
| --- | --- | --- | --- | --- | --- |
| 300 | 28% | 30% | 36% | 24% | 48% |
| 600 | 43% | 46% | 48% | 37% | 55% |

No bar covers anharmonicity beyond the quasi-harmonic level or the functional's error. The test against DFT enters only as overall ratios of the forces in a fixed cell, and strains nothing, so the potential's error can be far over these bars, most of all in the bulk modulus. Even at 100 K the two routes give 38.7 and 56.8 × 10⁻⁶/K for F3, so their difference may be partly numerical. In F3 43% of the rms force at 600 K isn't harmonic, so its values at that temperature and above are rough. For Ag in F3 48% of the rms force isn't harmonic at 300 K, so that element's motion is rough from there. No separate long-range electric term is added to the phonons, so the splitting of longitudinal from transverse optical modes is missing at Γ and rough near it. Values above room temperature assume that the phase survives.

The route over volume fits a parabola to the phonons' free energy and entropy. On the same volumes, other polynomials give:

| T (K) | Fit | Volume expansion (10⁻⁶/K) | Bulk modulus (GPa) |
| --- | --- | --- | --- |
| 400 | Parabola, as above | 109.8 | 16.8 |
| 400 | Cubic | 95.7 | 21.2 |
| 400 | Quartic | 65.6 | 28.5 |

So these quasi-harmonic values hang on the fit's order, which no bar covers. The higher orders also follow the noise more, so they don't replace the parabola's.

## Thermal conductivity of the lattice of polymorph F3

The phonons here are calculated in the learned interatomic potential that was used for the structure search.

Phonons carry heat in two ways. Each mode travels as a particle until it is scattered, which gives κ = Σ c·v·v·τ/V from its heat capacity c, group velocity v and lifetime τ. Where branches lie closer together than their widths, heat also passes between them like a wave. That second part, the coherence, comes from the terms of the Green–Kubo formula that join two different branches at one wave vector, each weighted by a Lorentzian of their difference in frequency with the sum of their widths. It is negligible in simple crystals, but its share grows with temperature, and it can dominate in large or soft cells. Both need the modes' widths, and so the cubic part of the energy.

Polymorph F3's values are those of ordering F3-1 (C2/c, 24 atoms) alone. It stands for 100% of the weight at 300 K, which is its own and that of any other orderings that weren't calculated and are assigned to it. It is periodic, so disorder among the sites isn't included.

### Polymorph F3

The structure (24 atoms in the primitive cell) is at rest in the potential, and its harmonic constants come from a supercell of 312 atoms.

#### How anharmonic it is

Six supercells were drawn at each temperature from the harmonic phonons' own distribution of displacements, with zero-point motion and without modes under 0.3 THz. The measure is the rms of the force that the harmonic constants miss, over the rms of the whole force. Perturbation theory is taken here to be rough where that passes 0.4.

| T (K) | All atoms | O | K | Se | Ag |
| --- | --- | --- | --- | --- | --- |
| 100 | 0.192 | 0.199 | 0.281 | 0.175 | 0.305 |
| 300 | 0.280 | 0.296 | 0.358 | 0.236 | 0.476 |
| 600 | 0.432 | 0.458 | 0.476 | 0.374 | 0.551 |

#### Third-order force constants

Each atom of the primitive cell was moved by ±0.03 Å along each axis, together with each atom within 5.55 Å of it, in a supercell of 192 atoms. That took 35,424 supercells. From the force F on a third atom, Φ = −[F(+,+) − F(+,−) − F(−,+) + F(−,−)]/(4h²), where h is the step. The constants were kept for the 19,248 ordered sets of three atoms, the first in the primitive cell, that all lie within that range of one another. They should not depend on the order of the three, and averaging over the orders changed them by 0.33%. They should also sum to zero over any one atom, since moving the whole crystal costs nothing. The cut-off breaks that rule slightly, and restoring it changed them by 0.35%.

#### Widths

A mode decays into two others, or merges with one, at a rate given by the golden rule, and its width is that rate over 2π. The sum runs over a mesh of 294 wave vectors, of which 88 are distinct, with tetrahedra for the conservation of energy. Natural isotopes add a width that doesn't depend on temperature. Widths here are full widths in THz, and a lifetime is τ = 1/(2π × width). These are the optical modes at Γ. The rule fails for a mode that is wider than its frequency, and overstates the isotopes' width in a flat branch. No separate long-range electric term is added to the phonons, so the splitting of longitudinal from transverse optical modes is missing at Γ and rough near it.

| Mode | THz | Width at 100 K | 300 K | 600 K | From isotopes | Lifetime at 300 K (ps) |
| --- | --- | --- | --- | --- | --- | --- |
| 4 | 0.80 | 0.0090 | 0.0295 | 0.0596 | 0.0000 | 5.39 |
| 5 | 0.97 | 0.0083 | 0.0277 | 0.0560 | 0.0000 | 5.75 |
| 6 | 1.48 | 0.0103 | 0.0360 | 0.0733 | 0.0001 | 4.41 |
| 7 | 1.56 | 0.0207 | 0.0733 | 0.1494 | 0.0003 | 2.16 |
| 8 | 1.66 | 0.0298 | 0.1028 | 0.2090 | 0.0004 | 1.54 |
| 9 | 1.79 | 0.0149 | 0.0504 | 0.1022 | 0.0003 | 3.14 |
| 10 | 1.96 | 0.0240 | 0.0898 | 0.1841 | 0.0003 | 1.77 |
| 11 | 1.97 | 0.0113 | 0.0405 | 0.0826 | 0.0003 | 3.90 |
| 12 | 2.00 | 0.0093 | 0.0343 | 0.0705 | 0.0004 | 4.59 |
| 13 | 2.14 | 0.0335 | 0.1086 | 0.2191 | 0.0009 | 1.45 |
| 14 | 2.27 | 0.0209 | 0.0748 | 0.1524 | 0.0002 | 2.12 |
| 15 | 2.32 | 0.0328 | 0.1131 | 0.2299 | 0.0011 | 1.39 |
| 16 | 2.34 | 0.0450 | 0.1582 | 0.3220 | 0.0002 | 1.00 |
| 17 | 2.69 | 0.0316 | 0.1093 | 0.2222 | 0.0002 | 1.45 |
| 18 | 2.81 | 0.0553 | 0.1811 | 0.3659 | 0.0006 | 0.876 |
| 19 | 2.85 | 0.0490 | 0.1690 | 0.3432 | 0.0002 | 0.940 |
| 20 | 2.93 | 0.0494 | 0.1798 | 0.3673 | 0.0004 | 0.883 |
| 21 | 3.00 | 0.0479 | 0.1666 | 0.3386 | 0.0005 | 0.953 |
| 22 | 3.07 | 0.0679 | 0.2342 | 0.4758 | 0.0007 | 0.678 |
| 23 | 3.40 | 0.0950 | 0.3454 | 0.7057 | 0.0007 | 0.460 |
| 24 | 3.67 | 0.0950 | 0.3190 | 0.6466 | 0.0007 | 0.498 |
| 25 | 3.93 | 0.0541 | 0.1685 | 0.3388 | 0.0015 | 0.936 |
| 26 | 3.96 | 0.0569 | 0.1760 | 0.3537 | 0.0014 | 0.897 |
| 27 | 4.00 | 0.0871 | 0.2787 | 0.5619 | 0.0022 | 0.567 |
| 28 | 4.17 | 0.0492 | 0.1621 | 0.3285 | 0.0014 | 0.973 |
| 29 | 4.35 | 0.0758 | 0.2433 | 0.4913 | 0.0020 | 0.649 |
| 30 | 4.39 | 0.0454 | 0.1421 | 0.2858 | 0.0031 | 1.10 |
| 31 | 4.54 | 0.0650 | 0.2002 | 0.4023 | 0.0028 | 0.784 |
| 32 | 4.56 | 0.0440 | 0.1407 | 0.2847 | 0.0017 | 1.12 |
| 33 | 4.97 | 0.0605 | 0.1929 | 0.3893 | 0.0055 | 0.802 |
| 34 | 5.04 | 0.0568 | 0.1845 | 0.3739 | 0.0046 | 0.842 |
| 35 | 5.53 | 0.1063 | 0.3118 | 0.6240 | 0.0015 | 0.508 |
| 36 | 5.58 | 0.1214 | 0.3469 | 0.6920 | 0.0017 | 0.457 |
| 37 | 5.65 | 0.1354 | 0.3840 | 0.7650 | 0.0014 | 0.413 |
| 38 | 5.71 | 0.1432 | 0.4030 | 0.8023 | 0.0008 | 0.394 |
| 39 | 5.79 | 0.0774 | 0.2308 | 0.4633 | 0.0065 | 0.671 |
| 40 | 5.85 | 0.1001 | 0.2930 | 0.5867 | 0.0078 | 0.529 |
| 41 | 6.65 | 0.2192 | 0.6127 | 1.2215 | 0.0018 | 0.259 |
| 42 | 6.83 | 0.3921 | 1.0436 | 2.0659 | 0.0003 | 0.152 |
| 43 | 6.91 | 0.2387 | 0.6684 | 1.3344 | 0.0011 | 0.238 |
| 44 | 6.99 | 0.3216 | 0.8712 | 1.7290 | 0.0010 | 0.182 |
| 45 | 7.11 | 0.1690 | 0.4656 | 0.9268 | 0.0009 | 0.341 |
| 46 | 7.19 | 0.1825 | 0.5057 | 1.0077 | 0.0014 | 0.314 |
| 47 | 7.32 | 0.2944 | 0.7847 | 1.5526 | 0.0013 | 0.203 |
| 48 | 7.47 | 0.3397 | 0.9063 | 1.7962 | 0.0015 | 0.175 |
| 49 | 11.33 | 0.0620 | 0.1429 | 0.2800 | 0.0000 | 1.11 |
| 50 | 11.47 | 0.0866 | 0.1997 | 0.3907 | 0.0127 | 0.749 |
| 51 | 11.48 | 0.0738 | 0.1735 | 0.3400 | 0.0113 | 0.861 |
| 52 | 11.57 | 0.0659 | 0.1573 | 0.3089 | 0.0084 | 0.961 |
| 53 | 11.72 | 0.1100 | 0.2493 | 0.4851 | 0.0010 | 0.636 |
| 54 | 11.76 | 0.0969 | 0.2180 | 0.4237 | 0.0041 | 0.717 |
| 55 | 11.92 | 0.0842 | 0.1821 | 0.3514 | 0.0051 | 0.850 |
| 56 | 11.95 | 0.0737 | 0.1627 | 0.3155 | 0.0038 | 0.956 |
| 57 | 13.27 | 0.0451 | 0.0990 | 0.1898 | 0.0000 | 1.61 |
| 58 | 13.57 | 0.0487 | 0.1087 | 0.2087 | 0.0015 | 1.44 |
| 59 | 13.66 | 0.0537 | 0.1145 | 0.2183 | 0.0128 | 1.25 |
| 60 | 13.75 | 0.0402 | 0.0864 | 0.1649 | 0.0102 | 1.65 |
| 61 | 21.55 | 0.0195 | 0.0752 | 0.1573 | 0.0351 | 1.44 |
| 62 | 21.57 | 0.0119 | 0.0462 | 0.0968 | 0.0345 | 1.97 |
| 63 | 21.58 | 0.0222 | 0.0878 | 0.1845 | 0.0315 | 1.33 |
| 64 | 22.05 | 0.0111 | 0.0443 | 0.0933 | 0.0152 | 2.68 |
| 65 | 22.45 | 0.0072 | 0.0241 | 0.0493 | 0.0000 | 6.61 |
| 66 | 22.95 | 0.0415 | 0.0876 | 0.1653 | 0.0185 | 1.50 |
| 67 | 23.05 | 0.0494 | 0.0916 | 0.1683 | 0.0155 | 1.49 |
| 68 | 23.22 | 0.0520 | 0.1164 | 0.2210 | 0.0122 | 1.24 |
| 69 | 23.88 | 0.0364 | 0.0802 | 0.1512 | 0.0197 | 1.59 |
| 70 | 23.95 | 0.0283 | 0.0613 | 0.1152 | 0.0193 | 1.98 |
| 71 | 23.96 | 0.0353 | 0.0783 | 0.1478 | 0.0160 | 1.69 |
| 72 | 24.02 | 0.0327 | 0.0675 | 0.1257 | 0.0176 | 1.87 |

Over the whole mesh at 300 K, with the branches numbered by frequency and the means weighted by heat capacity:

| Branch | Mean THz | Heat capacity (kJ/(m³ K)) | Mean speed (km/s) | Mean width (THz) | Particle conductivity (mW/(m K)) |
| --- | --- | --- | --- | --- | --- |
| 1 | 1.00 | 32.9 | 1.151 | 0.0525 | 103.3 |
| 2 | 1.13 | 32.9 | 0.977 | 0.0491 | 119.1 |
| 3 | 1.21 | 32.9 | 0.901 | 0.0504 | 57.6 |
| 4 | 1.31 | 33.0 | 0.869 | 0.0541 | 42.3 |
| 5 | 1.45 | 32.9 | 0.718 | 0.0602 | 37.4 |
| 6 | 1.57 | 32.9 | 0.580 | 0.0675 | 12.6 |
| 7 | 1.73 | 32.9 | 0.540 | 0.0741 | 10.2 |
| 8 | 1.82 | 32.8 | 0.454 | 0.0875 | 5.7 |
| 9 | 1.95 | 32.8 | 0.544 | 0.0867 | 7.9 |
| 10 | 2.06 | 32.8 | 0.562 | 0.0880 | 8.3 |
| 11 | 2.17 | 32.8 | 0.558 | 0.0922 | 7.5 |
| 12 | 2.27 | 32.7 | 0.528 | 0.0985 | 6.1 |
| 13 | 2.39 | 32.7 | 0.621 | 0.1188 | 7.7 |
| 14 | 2.51 | 32.6 | 0.659 | 0.1275 | 7.4 |
| 15 | 2.73 | 32.6 | 0.690 | 0.1707 | 6.6 |
| 16 | 2.86 | 32.5 | 0.688 | 0.1830 | 7.8 |
| 17 | 3.00 | 32.5 | 0.588 | 0.2091 | 4.4 |
| 18 | 3.09 | 32.4 | 0.619 | 0.2142 | 4.3 |
| 19 | 3.21 | 32.4 | 0.667 | 0.2301 | 4.6 |
| 20 | 3.30 | 32.3 | 0.655 | 0.2213 | 4.8 |
| 21 | 3.41 | 32.3 | 0.634 | 0.2212 | 5.3 |
| 22 | 3.51 | 32.2 | 0.682 | 0.2297 | 5.2 |
| 23 | 3.70 | 32.1 | 0.672 | 0.2232 | 4.5 |
| 24 | 3.82 | 32.1 | 0.609 | 0.2313 | 3.3 |
| 25 | 3.95 | 32.0 | 0.526 | 0.2221 | 2.7 |
| 26 | 4.05 | 32.0 | 0.556 | 0.2144 | 3.4 |
| 27 | 4.15 | 31.9 | 0.498 | 0.2234 | 2.2 |
| 28 | 4.26 | 31.8 | 0.521 | 0.2115 | 2.5 |
| 29 | 4.42 | 31.7 | 0.458 | 0.2007 | 2.1 |
| 30 | 4.53 | 31.7 | 0.470 | 0.1913 | 2.4 |
| 31 | 4.64 | 31.6 | 0.359 | 0.2007 | 1.3 |
| 32 | 4.71 | 31.6 | 0.353 | 0.2123 | 1.3 |
| 33 | 4.94 | 31.4 | 0.376 | 0.2218 | 1.2 |
| 34 | 5.03 | 31.4 | 0.345 | 0.2197 | 1.0 |
| 35 | 5.22 | 31.2 | 0.562 | 0.2518 | 2.5 |
| 36 | 5.28 | 31.2 | 0.587 | 0.2600 | 2.6 |
| 37 | 5.38 | 31.1 | 0.600 | 0.2772 | 2.7 |
| 38 | 5.46 | 31.1 | 0.655 | 0.2959 | 3.0 |
| 39 | 5.68 | 30.9 | 0.611 | 0.4509 | 1.6 |
| 40 | 5.76 | 30.8 | 0.407 | 0.3282 | 1.1 |
| 41 | 5.95 | 30.7 | 0.880 | 0.5394 | 2.5 |
| 42 | 6.16 | 30.5 | 1.101 | 0.8701 | 2.5 |
| 43 | 6.70 | 30.1 | 0.419 | 0.4653 | 0.7 |
| 44 | 6.75 | 30.0 | 0.463 | 0.4271 | 0.9 |
| 45 | 6.95 | 29.9 | 0.408 | 0.4608 | 0.7 |
| 46 | 7.03 | 29.8 | 0.523 | 0.4614 | 1.1 |
| 47 | 7.28 | 29.6 | 0.482 | 0.7078 | 0.6 |
| 48 | 7.36 | 29.5 | 0.534 | 0.7437 | 0.7 |
| 49 | 11.46 | 25.2 | 0.217 | 0.2087 | 0.4 |
| 50 | 11.50 | 25.1 | 0.195 | 0.1962 | 0.3 |
| 51 | 11.59 | 25.0 | 0.298 | 0.1992 | 0.7 |
| 52 | 11.70 | 24.9 | 0.274 | 0.1823 | 0.7 |
| 53 | 11.83 | 24.8 | 0.292 | 0.2527 | 0.6 |
| 54 | 11.90 | 24.7 | 0.327 | 0.2285 | 0.8 |
| 55 | 12.25 | 24.3 | 0.623 | 0.1807 | 3.5 |
| 56 | 12.29 | 24.2 | 0.616 | 0.1797 | 3.5 |
| 57 | 13.39 | 22.9 | 0.305 | 0.1201 | 1.2 |
| 58 | 13.50 | 22.8 | 0.323 | 0.1243 | 1.2 |
| 59 | 13.68 | 22.5 | 0.430 | 0.1199 | 2.3 |
| 60 | 13.80 | 22.4 | 0.609 | 0.1372 | 4.1 |
| 61 | 21.45 | 13.4 | 0.512 | 0.1067 | 2.0 |
| 62 | 21.63 | 13.3 | 0.564 | 0.0970 | 3.4 |
| 63 | 21.99 | 12.9 | 0.582 | 0.0639 | 4.8 |
| 64 | 22.25 | 12.6 | 0.710 | 0.0614 | 7.6 |
| 65 | 22.58 | 12.3 | 0.677 | 0.0808 | 5.5 |
| 66 | 22.80 | 12.1 | 0.821 | 0.0923 | 6.1 |
| 67 | 23.04 | 11.9 | 0.895 | 0.1058 | 6.6 |
| 68 | 23.27 | 11.6 | 0.888 | 0.1222 | 5.0 |
| 69 | 23.98 | 11.0 | 0.369 | 0.0780 | 1.3 |
| 70 | 24.14 | 10.8 | 0.386 | 0.0848 | 1.4 |
| 71 | 24.21 | 10.8 | 0.442 | 0.0924 | 1.7 |
| 72 | 24.31 | 10.7 | 0.473 | 0.0779 | 2.1 |

The heat capacity comes to 1.96 MJ/(m³ K), and the last column to 0.594 W/(m K). The mean mode moves at 0.57 km/s and has a width of 0.22 THz, against a mean spacing between branches of 24.48/72 = 0.34 THz. Weighted by the particle conductivity, the median speed is 1.43 km/s, the median lifetime 3.5 ps and the median mean free path 4.7 nm.

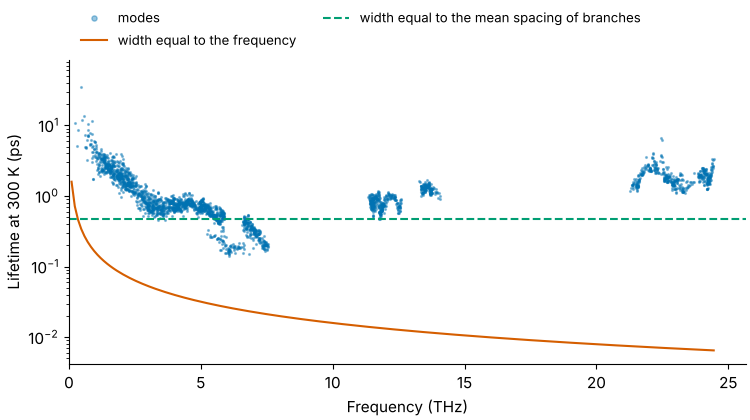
The lifetimes at 300 K of 2,500 modes of F3, picked at random from the mesh's distinct wave vectors. Modes below the dashed line overlap their neighbours, as do some above it where branches crowd. Below the solid line a mode would hardly oscillate, and none of those drawn lies there.

#### The conductivity

Conductivities are in W/(m K). x, y and z are the Cartesian axes in which the conventional cell's unit vectors are a = (1.000, 0.000, 0.000), b = (0.000, 1.000, 0.000), c = (−0.214, 0.000, 0.977).

| T (K) | xx | yy | zz | yz | xz | xy | Mean as particles | Mean between branches | Mean in total | Width ÷ frequency, capped at 100%, mean by heat capacity |
| --- | --- | --- | --- | --- | --- | --- | --- | --- | --- | --- |
| 50 | 5.519 | 4.551 | 2.397 | 0.000 | 0.073 | 0.000 | 4.110 | 0.046 | 4.156 | 0.6% |
| 100 | 2.423 | 1.962 | 1.120 | 0.000 | 0.018 | 0.000 | 1.711 | 0.124 | 1.835 | 1.7% |
| 150 | 1.679 | 1.337 | 0.824 | 0.000 | 0.000 | 0.000 | 1.108 | 0.173 | 1.280 | 2.6% |
| 200 | 1.367 | 1.065 | 0.708 | 0.000 | −0.013 | 0.000 | 0.841 | 0.205 | 1.047 | 3.3% |
| 300 | 1.095 | 0.817 | 0.616 | 0.000 | −0.031 | 0.000 | 0.594 | 0.249 | 0.843 | 4.7% |
| 400 | 0.963 | 0.700 | 0.575 | 0.000 | −0.039 | 0.000 | 0.468 | 0.278 | 0.746 | 6.0% |
| 500 | 0.880 | 0.631 | 0.549 | 0.000 | −0.043 | 0.000 | 0.388 | 0.299 | 0.687 | 7.4% |
| 600 | 0.822 | 0.585 | 0.532 | 0.000 | −0.045 | 0.000 | 0.331 | 0.315 | 0.646 | 8.7% |
| 750 | 0.761 | 0.541 | 0.514 | 0.000 | −0.046 | 0.000 | 0.271 | 0.334 | 0.605 | 10.7% |
| 900 | 0.720 | 0.512 | 0.504 | 0.000 | −0.046 | 0.000 | 0.229 | 0.349 | 0.579 | 12.8% |

At 300 K the principal values are 0.614, 0.817 and 1.10, and the terms between branches give 30% of the mean. From 300 to 600 K the mean goes as T to the power −0.38, where particles with a classical heat capacity would give −1. The value at 50 K hangs on few modes, and is the least sure.

With the heat capacity C, the mean conductivity gives the diffusivity κ/C, which sets how fast a change of temperature spreads, and the effusivity √(κC), which sets how much heat a surface takes up.

| T (K) | κ (W/(m K)) | C (MJ/(m³ K)) | Diffusivity (mm²/s) | Effusivity (W √s/(m² K)) |
| --- | --- | --- | --- | --- |
| 100 | 1.84 | 1.21 | 1.52 | 1490 |
| 300 | 0.843 | 1.96 | 0.430 | 1280 |
| 600 | 0.646 | 2.24 | 0.289 | 1200 |

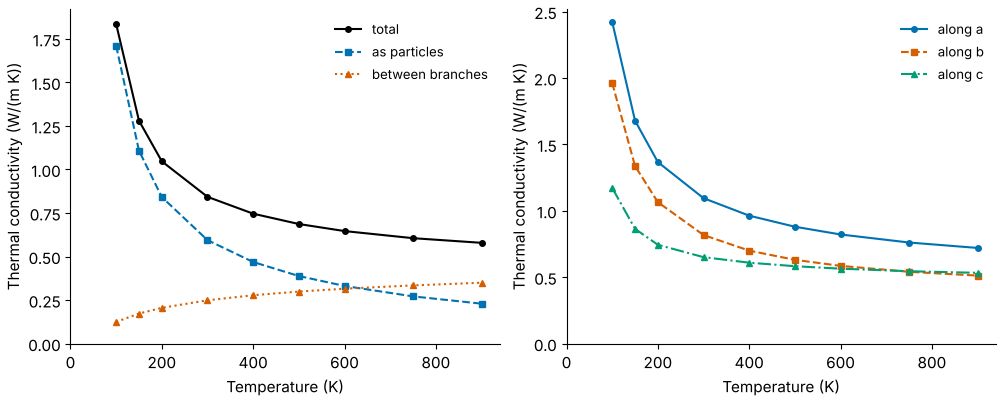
The lattice's thermal conductivity of F3, from the first run (on a mesh, with Lorentzian lines), as the mean over directions with its two parts (left), and in total along the conventional cell's axes (right).

#### Which phonons carry it

| Frequency (THz) | Particle conductivity at 300 K (mW/(m K)) |
| --- | --- |
| 0.00 to 1.22 | 317.7 |
| 1.22 to 2.45 | 109.5 |
| 2.45 to 3.67 | 50.3 |
| 3.67 to 4.90 | 24.8 |
| 4.90 to 6.12 | 18.3 |
| 6.12 to 7.35 | 6.2 |
| 7.35 to 8.57 | 0.5 |
| 8.57 to 9.80 | 0.0 |
| 9.80 to 11.02 | 0.0 |
| 11.02 to 12.25 | 7.2 |
| 12.25 to 13.47 | 4.8 |
| 13.47 to 14.69 | 7.4 |
| 14.69 to 15.92 | 0.0 |
| 15.92 to 17.14 | 0.0 |
| 17.14 to 18.37 | 0.0 |
| 18.37 to 19.59 | 0.0 |
| 19.59 to 20.82 | 0.0 |
| 20.82 to 22.04 | 8.8 |
| 22.04 to 23.27 | 27.5 |
| 23.27 to 24.49 | 11.2 |

| Mean free path up to (nm) | Share of the particle conductivity |
| --- | --- |
| 0.24 | 1.7% |
| 0.48 | 7.4% |
| 0.96 | 17.6% |
| 1.9 | 33.3% |
| 3.9 | 46.2% |
| 7.7 | 61.3% |
| 15 | 74.9% |
| 31 | 84.3% |
| 62 | 92.7% |

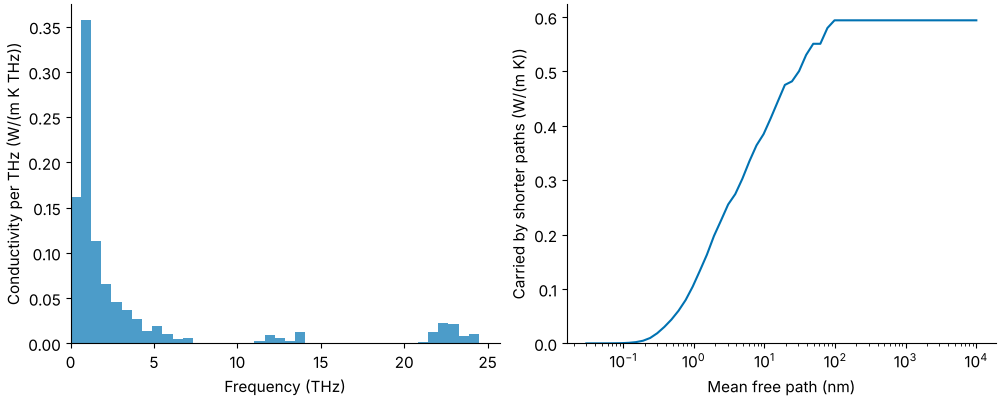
Which phonons of F3 carry the particle part of the conductivity at 300 K, by frequency (left) and accumulated over mean free path (right). Half of it comes from under 1.2 THz, and half from paths shorter than 4.7 nm.

Walls a distance L apart add a rate of about v/L to each mode. This is the mean conductivity with them, taking the terms between branches as unchanged, beside that of an isotopically pure crystal.

| T (K) | Large crystal | L = 10 nm | L = 30 nm | L = 100 nm | L = 1,000 nm | No isotopes |
| --- | --- | --- | --- | --- | --- | --- |
| 100 | 1.84 | 0.753 | 1.06 | 1.39 | 1.75 | 1.85 |
| 300 | 0.843 | 0.620 | 0.713 | 0.784 | 0.835 | 0.859 |
| 600 | 0.646 | 0.563 | 0.603 | 0.629 | 0.644 | 0.656 |

#### Convergence

At 300 K, as means over directions in W/(m K):

| Run | Wave vectors | Range of the constants (Å) | As particles | Between branches | Total |
| --- | --- | --- | --- | --- | --- |
| Main | 294 | 5.55 | 0.594 | 0.249 | 0.843 |
| Coarser mesh | 100 | 5.55 | 0.544 | 0.254 | 0.799 |
| Coarser mesh and shorter range | 100 | 4.50 | 0.565 | 0.252 | 0.817 |

The bar below also uses the test against r²SCAN+rVV10 that was made for the thermal expansion, in which the potential's harmonic forces were 0.99 times DFT's, and its anharmonic ones 0.98 times.

The runs' differences give an error bar on the mean at 300 K. Where the finer mesh gives more, what a mesh misses is taken to go as its spacing. The particle part goes as the harmonic constants to the power 3.5, over the square of the cubic ones, and the coherence roughly as the root of the harmonic ones. Scaling each set to match DFT's forces gives the last two rows.

| Source | Arithmetic | Change (W/(m K)) |
| --- | --- | --- |
| Mesh, carried on to an endless one | (0.843 − 0.799)/(∛(294/100) − 1) | 0.102 |
| Range of the constants | 0.817 − 0.799 | 0.018 |
| The potential against DFT, in the particle part | 0.594 × (0.98²/0.99^3.5 − 1) | −0.003 |
| The potential against DFT, in the coherence | 0.249 × (1/√0.99 − 1) | 0.001 |

The root of the sum of their squares is 0.104 W/(m K).

A finite mesh misses the longest sound waves, and relaxation times treat collisions that keep the crystal momentum as if they resisted the flow. Both tend to make the value too low, and leaving out four-phonon scattering and defects makes it too high.

### The polymorph's values

At 300 K the mean is 0.84 ± 0.10 W/(m K). That bar is the mean's alone, and covers the mesh and the range of the third-order constants, and the potential's difference from DFT. It doesn't cover the harmonic supercell's size, four-phonon scattering, the shift of frequencies with temperature or defects, which may matter more.

At 300 K F3 conducts 1.09, 0.817 and 0.651 W/(m K) along its conventional axes a, b and c. Half of its particle part comes from mean free paths under 4.7 nm, and grains of 30 nm would bring the mean down to 0.713 W/(m K).

A screw axis or glide plane pairs bands on the zone's faces. Where the mesh has points there, their heat can be counted as coherence, so that share may be too high and the particle part too low. The total is hardly affected, but the figures for grains and free paths rest on the particle part. In F3 43% of the rms force at 600 K isn't harmonic, so its values at that temperature and above are rough. For Ag in F3 48% of the rms force isn't harmonic at 300 K, so that element's motion is rough from there. No separate long-range electric term is added to the phonons, so the splitting of longitudinal from transverse optical modes is missing at Γ and rough near it. The values are for a perfect crystal, and assume that the phase survives at each temperature.



## Local structure and the atoms' vibrations of polymorph F3

The phonons here are calculated in the learned interatomic potential that was used for the structure search.

Total scattering and X-ray absorption fine structure see distances between atoms, blurred by vibration. Neighbours tend to move together, so the blur is less than their separate motions would give. For two atoms joined by the unit vector d, the mean square relative displacement is σ² = d·U₁·d + d·U₂·d − 2⟨(d·u₁)(d·u₂)⟩, where U is an atom's own mean square displacement and the last term is summed over all the phonons with their phases.

Polymorph F3's values are those of ordering F3-1 (C2/c, 24 atoms) alone. It stands for 100% of the weight at 300 K, which is its own and that of any other orderings that weren't calculated and are assigned to it. It is periodic, so disorder among the sites isn't included.

### Polymorph F3

The phonons are the learned potential's, from a supercell of 312 atoms and a mesh of 12×12×4 wave vectors. Distances are those of its static structure, with no thermal expansion.

#### Near contacts

Each row is a set of contacts that symmetry makes equal, in the first shell of its two elements. Two elements are listed if their shortest distance is within 1.25 times the larger of their nearest-neighbour distances. A shell ends at the widest gap in their distances that begins within 1.35 times the shortest. σ² is in Å². The last column is the share of the two atoms' separate motion at 300 K that their moving together removes.

| Pair | Length (Å) | In the primitive cell | σ² at 20 K | σ² at 100 K | σ² at 200 K | σ² at 300 K | σ² at 450 K | σ² at 600 K | Correlation |
| --- | --- | --- | --- | --- | --- | --- | --- | --- | --- |
| K–O | 2.668 | 4 | 0.0060 | 0.0069 | 0.0099 | 0.0135 | 0.0194 | 0.0254 | 65% |
| K–O | 2.681 | 4 | 0.0062 | 0.0071 | 0.0102 | 0.0140 | 0.0200 | 0.0262 | 67% |
| K–O | 2.700 | 4 | 0.0064 | 0.0080 | 0.0122 | 0.0169 | 0.0245 | 0.0322 | 57% |
| K–O | 2.728 | 4 | 0.0068 | 0.0083 | 0.0124 | 0.0173 | 0.0249 | 0.0328 | 64% |
| K–O | 2.740 | 4 | 0.0070 | 0.0088 | 0.0136 | 0.0191 | 0.0277 | 0.0365 | 54% |
| K–O | 2.750 | 4 | 0.0067 | 0.0083 | 0.0125 | 0.0175 | 0.0253 | 0.0332 | 50% |
| K–O | 2.770 | 4 | 0.0075 | 0.0094 | 0.0145 | 0.0203 | 0.0295 | 0.0389 | 56% |
| K–O | 2.823 | 4 | 0.0085 | 0.0113 | 0.0182 | 0.0259 | 0.0379 | 0.0501 | 53% |
| K–O | 2.997 | 4 | 0.0089 | 0.0170 | 0.0306 | 0.0447 | 0.0662 | 0.0879 | 11% |
| Se–O | 1.689 | 4 | 0.0016 | 0.0016 | 0.0016 | 0.0017 | 0.0019 | 0.0023 | 95% |
| Se–O | 1.696 | 4 | 0.0017 | 0.0017 | 0.0017 | 0.0018 | 0.0020 | 0.0024 | 95% |
| Se–O | 1.705 | 4 | 0.0017 | 0.0017 | 0.0018 | 0.0019 | 0.0021 | 0.0025 | 96% |
| Ag–O | 2.299 | 4 | 0.0043 | 0.0048 | 0.0067 | 0.0090 | 0.0127 | 0.0165 | 78% |
| Ag–O | 2.456 | 4 | 0.0058 | 0.0080 | 0.0130 | 0.0184 | 0.0268 | 0.0354 | 68% |
| Ag–O | 2.916 | 4 | 0.0091 | 0.0175 | 0.0314 | 0.0459 | 0.0681 | 0.0904 | 23% |

Where a shell is narrow, a measurement sees its thermal σ² and the static variance of its lengths added together. By kind, and split at any gap of over 0.2 Å, these are:

| Pair | Contacts in the primitive cell | Mean length (Å) | Static variance (Å²) | Thermal σ² at 20 K (Å²) | At 300 K | Range of lengths (Å) | Range of σ² at 300 K |
| --- | --- | --- | --- | --- | --- | --- | --- |
| K–O | 36 | 2.762 | 0.0089 | 0.0071 | 0.0210 | 2.668 to 2.997 | 0.0135 to 0.0447 |
| Se–O | 12 | 1.697 | 0.0000 | 0.0017 | 0.0018 | 1.689 to 1.705 | 0.0017 to 0.0019 |
| Ag–O from 2.30 Å | 8 | 2.377 | 0.0062 | 0.0050 | 0.0137 | 2.299 to 2.456 | 0.0090 to 0.0184 |
| Ag–O from 2.92 Å | 4 | 2.916 | 0.0000 | 0.0091 | 0.0459 | 2.916 to 2.916 | 0.0459 to 0.0459 |

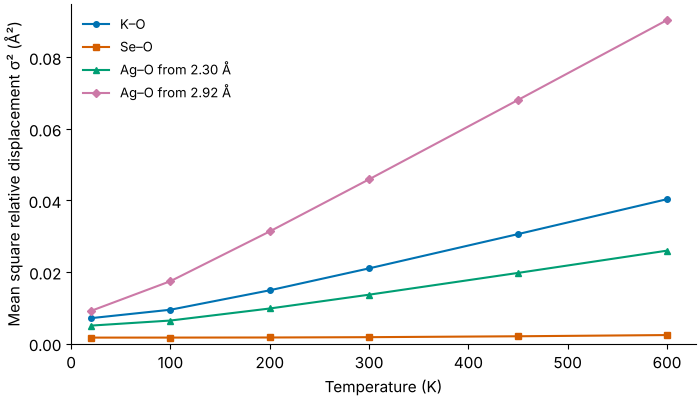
The mean σ² of each kind of near contact in F3. A stiff bond has a small value that rises slowly.

#### Pair distribution

Every pair within 13.5 Å adds a Gaussian of variance σ² at its distance. With ρᵢⱼ(r) the pairs of two elements per Å and per atom, each counted from both of its atoms, ρ the atoms per Å³ and w an element's weight, G(r) = Σ wᵢ·wⱼ·ρᵢⱼ(r)/(⟨w⟩²·r) − 4πr·ρ. Here ρ = 1/17.388. For X-rays w is taken as the atomic number, and for neutrons it is the natural element's scattering length in pymatgen's table. At 300 K, in 1/Å²:

| r (Å) | X-rays | neutrons |
| --- | --- | --- |
| 1.20 | −0.87 | −0.87 |
| 1.30 | −0.94 | −0.94 |
| 1.40 | −1.01 | −1.01 |
| 1.50 | −1.08 | −1.08 |
| 1.60 | −0.79 | −0.50 |
| 1.70 | 3.19 | 6.70 |
| 1.80 | −1.07 | −0.88 |
| 1.90 | −1.37 | −1.37 |
| 2.00 | −1.44 | −1.44 |
| 2.10 | −1.42 | −1.42 |
| 2.20 | −1.09 | −1.11 |
| 2.30 | −0.72 | −0.75 |
| 2.40 | −0.85 | −0.83 |
| 2.50 | −0.86 | −0.40 |
| 2.60 | −0.30 | 1.64 |
| 2.70 | −0.13 | 1.76 |
| 2.80 | −0.64 | 0.06 |
| 2.90 | −1.20 | −0.89 |
| 3.00 | −1.56 | −1.41 |
| 3.10 | −1.46 | −1.52 |
| 3.20 | −0.44 | −1.14 |
| 3.30 | 1.46 | −0.28 |
| 3.40 | 3.00 | 0.57 |
| 3.50 | 3.57 | 1.10 |
| 3.60 | 3.62 | 1.37 |
| 3.70 | 3.22 | 1.39 |
| 3.80 | 2.32 | 1.18 |
| 3.90 | 1.13 | 0.85 |
| 4.00 | 0.13 | 0.47 |
| 4.10 | −0.54 | 0.06 |
| 4.20 | −1.02 | −0.33 |
| 4.30 | −1.45 | −0.71 |
| 4.40 | −1.87 | −1.15 |
| 4.50 | −2.19 | −1.59 |
| 4.60 | −2.33 | −1.85 |
| 4.70 | −2.28 | −1.81 |
| 4.80 | −2.02 | −1.42 |
| 4.90 | −1.47 | −0.71 |
| 5.00 | −0.60 | 0.20 |
| 5.10 | 0.52 | 1.16 |
| 5.20 | 1.44 | 1.83 |
| 5.30 | 1.45 | 1.77 |
| 5.40 | 0.57 | 1.12 |
| 5.50 | −0.33 | 0.54 |
| 5.60 | −0.69 | 0.40 |
| 5.70 | −0.63 | 0.51 |
| 5.80 | −0.50 | 0.58 |
| 5.90 | −0.34 | 0.54 |
| 6.00 | 0.19 | 0.54 |
| 6.10 | 1.30 | 0.75 |
| 6.20 | 2.73 | 1.13 |
| 6.30 | 3.69 | 1.32 |
| 6.40 | 3.49 | 0.95 |
| 6.50 | 2.14 | 0.08 |
| 6.60 | 0.35 | −0.87 |
| 6.70 | −1.10 | −1.51 |
| 6.80 | −1.87 | −1.70 |
| 6.90 | −2.10 | −1.64 |
| 7.00 | −2.09 | −1.57 |
| 7.10 | −1.90 | −1.41 |
| 7.20 | −1.41 | −0.98 |
| 7.30 | −0.76 | −0.41 |
| 7.40 | −0.29 | −0.03 |
| 7.50 | −0.20 | 0.02 |
| 7.60 | −0.42 | −0.17 |
| 7.70 | −0.59 | −0.36 |
| 7.80 | −0.36 | −0.32 |
| 7.90 | 0.27 | −0.02 |
| 8.00 | 1.05 | 0.38 |

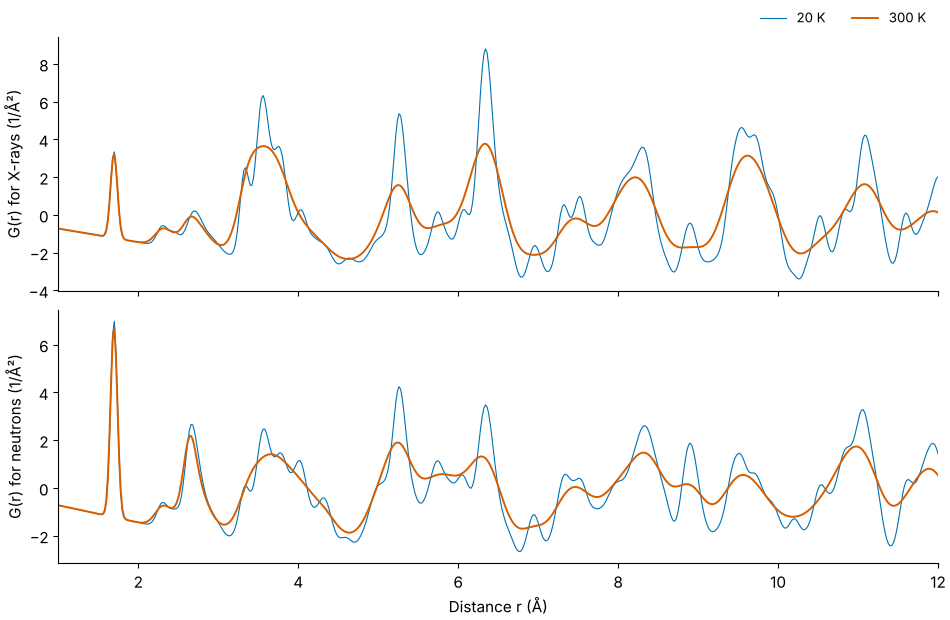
The reduced pair distribution function of F3 at 20 and 300 K, weighted for X-rays and for neutrons. The peaks' widths come from harmonic vibration alone, with no instrument's blur.

#### Kinetic energies and isotopes

An atom's kinetic energy K is half of its share of every mode's energy, and its mean force constant is its mass times its mean square angular frequency. K exceeds the classical 3kT/2 by an amount that, when hot, goes as the force constant over the mass, so among one element's sites the stiffest draws the heavy isotopes most. Modes too soft to count elsewhere are given their classical energy here. For a nominal isotope one unit heavier than the element's mean mass m, whether or not it has one, ln β = (K/kT − 3/2)/(m + 1), to first order in the mass. For the first site below at 300 K that is (52.835/25.852 − 1.5)/(16.00 + 1) = 31.99×10⁻³. Between two phases at equilibrium the difference of their 1000 ln β is the vibrational part of the fractionation, per thousand. In the heaviest elements the nucleus's size matters more.

| Element | Atoms | Nearest neighbour (Å) | K at 20 K (meV) | K at 300 K | K at 600 K | Force constant (N/m) | 1000 ln β at 300 K | At 600 K |
| --- | --- | --- | --- | --- | --- | --- | --- | --- |
| O | 4 | 1.705 | 36.795 | 52.835 | 85.349 | 206 | 31.99 | 8.87 |
| O | 4 | 1.696 | 37.801 | 53.387 | 85.676 | 215 | 33.24 | 9.24 |
| O | 4 | 1.689 | 38.163 | 53.667 | 85.867 | 220 | 33.88 | 9.46 |
| K | 2 | 2.668 | 14.232 | 40.723 | 78.540 | 61 | 1.88 | 0.47 |
| K | 4 | 2.700 | 11.962 | 40.123 | 78.234 | 42 | 1.30 | 0.33 |
| Se | 4 | 1.689 | 23.234 | 46.920 | 82.095 | 594 | 3.94 | 1.10 |
| Ag | 2 | 2.299 | 7.570 | 39.477 | 77.910 | 61 | 0.25 | 0.06 |

### Limits

As a test, six supercells were drawn from the harmonic phonons' own distribution of displacements, with zero-point motion. This is the rms force that the harmonic constants miss in them, as a share of the whole, at the first of 100, 300 and 600 K where it passes 40%. A large share need not shift an element's mean frequency much.

| T (K) | All atoms of F3 | O | K | Se | Ag |
| --- | --- | --- | --- | --- | --- |
| 300 | 28% | 30% | 36% | 24% | 48% |
| 600 | 43% | 46% | 48% | 37% | 55% |

The motion is harmonic, so the peaks are symmetric. These values have no error bar of their own. In F3 43% of the rms force at 600 K isn't harmonic, so its values at that temperature and above are rough. For Ag in F3 48% of the rms force isn't harmonic at 300 K, so that element's motion is rough from there. No separate long-range electric term is added to the phonons, so the splitting of longitudinal from transverse optical modes is missing at Γ and rough near it.

## Optical properties of K3AgSe2O6 in polymorph F3

Values are for ordering F3-1 (C2/c) alone. It stands for 100% of this polymorph's weight at 300 K, which includes any orderings that have no DFT of their own.

#### Set-up

The cell has 24 atoms, and these vectors in Å, which fix the axes x, y and z and all fractional coordinates: a₁ = (3.7905, -3.6251, -0.0144); a₂ = (3.7905, 3.6251, -0.0144); a₃ = (-3.3783, 0.0000, 15.0022). The ground state is that of r²SCAN+rVV10 in VASP, at 600 eV on a 5×5×2 mesh, with 188 valence electrons.

```
       N       E                     dE             d eps       ncg     rms          rms(c)
DAV:   1    -0.245280866183E+03   -0.24528E+03   -0.37665E+00  5830   0.142E+01    0.182E+00
DAV:   2    -0.245292164219E+03   -0.11298E-01   -0.32326E-01  7640   0.341E+00    0.135E+00
DAV:   3    -0.245290382025E+03    0.17822E-02   -0.19476E-02  6720   0.969E-01    0.899E-01
DAV:   4    -0.245289407279E+03    0.97475E-03   -0.97712E-03  7440   0.652E-01    0.218E-01
DAV:   5    -0.245289307410E+03    0.99869E-04   -0.15983E-03  7190   0.359E-01    0.190E-01
DAV:   6    -0.245289376750E+03   -0.69340E-04   -0.71502E-04  7130   0.135E-01    0.122E-01
DAV:   7    -0.245289360713E+03    0.16037E-04   -0.25941E-04  6520   0.159E-01    0.483E-02
DAV:   8    -0.245289360383E+03    0.32999E-06   -0.63518E-05  5900   0.758E-02
   1 F= -.24528936E+03 E0= -.24528936E+03  d E =-.331418E-58
```

Its density was then held while many empty bands were found on other meshes. ε₂ is the sum of the squared dipoles of all the vertical transitions at each energy, integrated by tetrahedra, and ε₁ follows from it by the Kramers–Kronig relation. This treats electrons and holes as independent, so it has no excitons, no local fields and no transitions that need a phonon. These are the optical run's main settings.

```
ENCUT = 600
NBANDS = 221
ISMEAR = -5
SIGMA = 0.03
METAGGA = R2SCAN
LUSE_VDW = True
BPARAM = 11.95
CPARAM = 0.0093
ICHARG = 11
LOPTICS = True
OMEGAMAX = 120
NEDOS = 12001
CSHIFT = 1e-06
```

#### Convergence

On the 4×4×1 mesh VASP's real part begins with the static tensor:

```
  frequency dependent      REAL DIELECTRIC FUNCTION (independent particle, no local field effects) density-density
     E(ev)        X           Y           Z          XY          YZ          ZX
    0.000000    3.401007    3.104720    3.222930   -0.000000    0.000000   -0.083234
```

On the 6×6×2 mesh VASP's real part begins with the static tensor:

```
  frequency dependent      REAL DIELECTRIC FUNCTION (independent particle, no local field effects) density-density
     E(ev)        X           Y           Z          XY          YZ          ZX
    0.000000    3.390134    3.088306    3.211334   -0.000000    0.000000   -0.083981
```

| Mesh | Distinct points | Bands | Complete to (eV) | Least direct gap (eV) | ε₁(0) along x | Along y | Along z | Mean |
| --- | --- | --- | --- | --- | --- | --- | --- | --- |
| 4×4×1 | 7 | 230 | 24.6 | 4.036 | 3.401 | 3.105 | 3.223 | 3.243 |
| 6×6×2 | 26 | 225 | 23.9 | 3.990 | 3.390 | 3.088 | 3.211 | 3.230 |

A run is complete up to its top band's lowest level, measured from the valence top. VASP rounds the number of bands up to suit its processors, so two meshes can have unlike numbers. The finer mesh is the one used from here on. As a check, the static limit was also summed directly from the dipoles at the mesh's points, as ε = 1 + (8π e²/V) Σ w r²/ΔE, where r² is the squared dipole as a mean over x, y and z, with e² = 14.400 eV Å, V = 411.93 Å³ and w each point's weight with its spins. That gives 3.232, against 3.230 from VASP. Up to 21 eV, where both runs are complete, this sum is 3.008 on the coarser mesh and 3.011 on the finer. The table shows how this sum and the oscillator strengths build up with the transitions' energy.

| Up to (eV) | ε₁(0) so far | Electrons' worth of strength |
| --- | --- | --- |
| 4 | 1.000 | 0.00 |
| 5 | 1.191 | 1.16 |
| 6 | 1.456 | 3.59 |
| 7 | 1.706 | 6.73 |
| 8 | 1.899 | 9.96 |
| 9 | 2.065 | 13.55 |
| 10 | 2.239 | 18.28 |
| 11 | 2.410 | 23.90 |
| 12 | 2.539 | 28.94 |
| 14 | 2.695 | 36.73 |
| 16 | 2.788 | 42.98 |
| 18 | 2.879 | 50.85 |
| 20 | 2.965 | 60.12 |
| 22 | 3.053 | 71.71 |
| 24 | 3.153 | 87.66 |
| 26 | 3.199 | 96.10 |
| 28 | 3.216 | 99.73 |
| 30 | 3.224 | 101.61 |
| all | 3.232 | 105.48 |

A complete set of bands would give about the cell's 188 electrons, so 83 are missing, all in transitions above 23.9 eV. One electron's strength at the energy ΔE adds (4π e² ħ²/mV)/ΔE² = 3.35 eV²/ΔE² to the static permittivity. So the permittivity here is too low, by at most 83 × 3.35/23.9² = 0.48, and by less as far as those transitions lie higher.

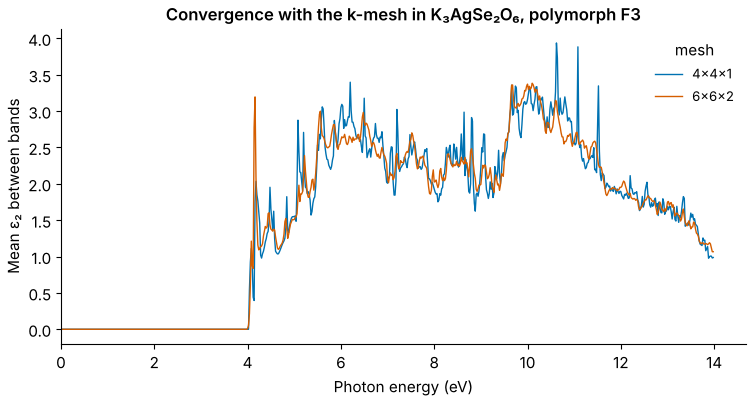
The mean ε₂ of transitions between bands on each k-mesh, as calculated, with no shift and no further smoothing.

#### The gap

The band edges were sought on the finer mesh and in a further run at the held density, at Γ and at the band edges' own points. These are VASP's levels in eV round the gap, where the edges and the least direct gap lie.

```
 k-point     2 :      -0.5000   -0.5000    0.0000
  band No.  band energies     occupation
     93       2.5787      2.00000
     94       2.6920      2.00000
     95       6.8043      0.00000
     96       6.8128      0.00000
 k-point    18 :       0.1667    0.1667    0.5000
  band No.  band energies     occupation
     93       2.2597      2.00000
     94       2.3103      2.00000
     95       6.5087      0.00000
     96       6.9538      0.00000
 k-point     1 :      -0.3333    0.3333    0.0000
  band No.  band energies     occupation
     93       2.5131      2.00000
     94       2.6345      2.00000
     95       6.6246      0.00000
     96       6.9277      0.00000
```

So r²SCAN+rVV10 has the valence top at (-0.5, -0.5, 0) and the conduction bottom at (0.167, 0.167, 0.5), and its gap is 6.5087 − 2.6920 = 3.817 eV. The least direct gap is 3.990 eV, at (-0.333, 0.333, 0).

A semilocal functional tends to make gaps too narrow, so the levels were calculated again in the hybrid HSE06. A gap needs fewer k-points than a spectrum does. It was run at 500 eV on a 3×3×1 mesh, with the band edges' own points added at no weight where the mesh lacks them. r²SCAN was run first with the same settings and no rVV10, to give the starting orbitals and a gap to compare with.

```
 k-point     5 :      -0.5000   -0.5000    0.0000
  band No.  band energies     occupation
     93       2.5988      2.00000
     94       2.7125      1.99990
     95       6.8579      0.00000
     96       6.8634      0.00000
 k-point     6 :       0.2000    0.2000    0.5000
  band No.  band energies     occupation
     93       2.3522      2.00000
     94       2.4102      2.00000
     95       6.5857      0.00000
     96       7.0409      0.00000
 k-point     4 :      -0.3333    0.3333    0.0000
  band No.  band energies     occupation
     93       2.5333      2.00000
     94       2.6542      2.00000
     95       6.6786      0.00000
     96       6.9820      0.00000
```

Its gap is 6.5857 − 2.7125 = 3.873 eV, and its least direct gap among these few points 4.024 eV. The hybrid then took these settings and cycles.

```
ENCUT = 500
NBANDS = 120
GGA = PE
LHFCALC = True
HFSCREEN = 0.20787
PRECFOCK = Fast
```

```
       N       E                     dE             d eps       ncg     rms          rms(c)
DAV:   1    -0.151318052667E+03   -0.15132E+03   -0.21269E+00  2060   0.907E+00    0.203E+00
DAV:   2    -0.151355916458E+03   -0.37864E-01   -0.23086E-01  2400   0.300E+00    0.172E+00
DAV:   3    -0.151352646957E+03    0.32695E-02   -0.17466E-02  2410   0.101E+00    0.127E+00
DAV:   4    -0.151350462110E+03    0.21848E-02   -0.35178E-03  1800   0.530E-01    0.956E-01
DAV:   5    -0.151349535054E+03    0.92706E-03   -0.97580E-04  1260   0.279E-01    0.720E-01
DAV:   6    -0.151349127031E+03    0.40802E-03   -0.89371E-04  1130   0.199E-01    0.537E-01
DAV:   7    -0.151348962870E+03    0.16416E-03   -0.56977E-04   930   0.182E-01
   1 F= -.15134896E+03 E0= -.15134896E+03  d E =-.371822E-25
```

These are its levels at every point that was run.

```
 k-point     1 :       0.0000    0.0000    0.0000
  band No.  band energies     occupation
     93       1.1641      2.00000
     94       1.2806      2.00000
     95       7.0695      0.00000
     96       7.0832      0.00000
 k-point     2 :       0.3333    0.0000    0.0000
  band No.  band energies     occupation
     93       1.6721      2.00000
     94       1.7674      2.00000
     95       7.0794      0.00000
     96       7.3904      0.00000
 k-point     3 :       0.3333    0.3333    0.0000
  band No.  band energies     occupation
     93       1.7777      2.00000
     94       1.8442      2.00000
     95       7.1027      0.00000
     96       7.3136      0.00000
 k-point     4 :      -0.3333    0.3333    0.0000
  band No.  band energies     occupation
     93       1.7560      2.00000
     94       1.8669      2.00000
     95       7.0633      0.00000
     96       7.3577      0.00000
 k-point     5 :      -0.5000   -0.5000    0.0000
  band No.  band energies     occupation
     93       1.8402      2.00000
     94       1.9228      2.00000
     95       7.2186      0.00000
     96       7.2527      0.00000
 k-point     6 :       0.2000    0.2000    0.5000
  band No.  band energies     occupation
     93       1.5576      2.00000
     94       1.6153      2.00000
     95       6.9646      0.00000
     96       7.4608      0.00000
```

The valence top lies at (-0.5, -0.5, 0) and the conduction bottom at (0.2, 0.2, 0.5), so the gap is 6.9646 − 1.9228 = 5.042 eV. Among these points the least direct gap is 5.196 eV, at (-0.333, 0.333, 0). At the same settings the hybrid thus changes the gap by +1.169 eV. Those settings, with no rVV10, a lower cutoff and fewer points, take the gap from r²SCAN+rVV10's 3.817 to 3.873 eV, which no error bar here covers. Against the gap of the spectrum's own bands, HSE06's lies 5.0418 − 3.8167 = 1.2251 eV higher. Moving all their empty levels up by that puts their least direct gap at 3.990 + 1.225 = 5.22 eV.

For an error bar both were run again on a 2×2×1 mesh. First r²SCAN, then HSE06:

```
 k-point     3 :       0.5000    0.5000    0.0000
  band No.  band energies     occupation
     93       2.5844      2.00000
     94       2.6959      2.00000
     95       6.8587      0.00000
     96       6.8605      0.00000
 k-point     4 :       0.2000    0.2000    0.5000
  band No.  band energies     occupation
     93       2.3356      2.00000
     94       2.3934      2.00000
     95       6.5814      0.00000
     96       7.0337      0.00000
```

```
 k-point     3 :       0.5000    0.5000    0.0000
  band No.  band energies     occupation
     93       1.8278      2.00000
     94       1.9102      2.00000
     95       7.2220      0.00000
     96       7.2554      0.00000
 k-point     4 :       0.2000    0.2000    0.5000
  band No.  band energies     occupation
     93       1.5547      2.00000
     94       1.6121      2.00000
     95       6.9563      0.00000
     96       7.4506      0.00000
```

Here the gaps are 6.5814 − 2.6959 = 3.886 eV and 6.9563 − 1.9102 = 5.046 eV, so the hybrid's change is +1.161 eV. HSE06's gaps on the two meshes differ by |5.0418 − 5.0461| = 0.0043 eV.

Heavy atoms' orbitals make up part of the band edges, so r²SCAN was also run with spinors and spin–orbit coupling, self-consistently on a 3×3×1 mesh with the band edges' own points added. Without the coupling it gave edges that are already printed above. These are the edges with it, where each level holds one electron.

```
 k-point     5 :      -0.5000   -0.5000    0.0000
  band No.  band energies     occupation
    185       2.6200      1.00000
    186       2.6200      1.00000
    187       2.7338      1.00000
    188       2.7338      1.00000
    189       6.8362      0.00000
    190       6.8362      0.00000
    191       6.8608      0.00000
    192       6.8608      0.00000
 k-point     6 :       0.2000    0.2000    0.5000
  band No.  band energies     occupation
    185       2.3804      1.00000
    186       2.3804      1.00000
    187       2.4386      1.00000
    188       2.4386      1.00000
    189       6.5821      0.00000
    190       6.5821      0.00000
    191       7.0371      0.00000
    192       7.0371      0.00000
```

The gap goes from 6.5857 − 2.7125 = 3.873 eV to 6.5821 − 2.7338 = 3.848 eV, a change of -0.025 eV. Added to HSE06's gap, that gives 5.02 eV. The spectrum below leaves the coupling out.

#### Which transitions are allowed

A transition's oscillator strength along an axis is f = ΔE |r|² / (ħ²/2m), with r the dipole between its two states, read from VASP's file WAVEDER. It is added up over degenerate levels, for one spin. ħ²/2m is 3.810 eV Å². Here and below, physical constants are CODATA's. V1 is the highest filled band and C1 the lowest empty one. Here a transition counts as allowed if f reaches 0.05 along some axis, as forbidden if it stays under 0.001, and as weak in between. These are the lowest at the points of the further run, among those from at most the 11 highest filled bands to at most the 7 lowest empty ones, with r²SCAN+rVV10's own energies.

At (-0.333, 0.333, 0):

| ΔE (eV) | From | To | r² along x, y, z (Å²) | f along x | f along y | f along z | Kind |
| --- | --- | --- | --- | --- | --- | --- | --- |
| 3.990 | V1 (Ag d 53% and O p 42%) | C1 (O p 35%, Se p 25% and O s 10%) | 0.0000, 0.0646, 0.0000 | 0.0000 | 0.0677 | 0.0000 | allowed |
| 4.111 | V2 (Ag d 54% and O p 39%) | C1 (O p 35%, Se p 25% and O s 10%) | 0.0000, 0.2727, 0.0000 | 0.0000 | 0.2943 | 0.0000 | allowed |
| 4.293 | V1 (Ag d 53% and O p 42%) | C2 (O p 33%, Se p 33% and Se d 12%) | 0.2091, 0.0000, 0.1897 | 0.2356 | 0.0000 | 0.2138 | allowed |
| 4.326 | V3 (O p 49% and Ag d 47%) | C1 (O p 35%, Se p 25% and O s 10%) | 0.0005, 0.0000, 0.0255 | 0.0006 | 0.0000 | 0.0289 | weak |
| 4.415 | V2 (Ag d 54% and O p 39%) | C2 (O p 33%, Se p 33% and Se d 12%) | 0.0486, 0.0000, 0.0353 | 0.0563 | 0.0000 | 0.0410 | allowed |
| 4.444 | V4 (Ag d 54% and O p 43%) | C1 (O p 35%, Se p 25% and O s 10%) | 0.2803, 0.0000, 0.0055 | 0.3270 | 0.0000 | 0.0065 | allowed |
| 4.507 | V1 (Ag d 53% and O p 42%) | C3 (O p 35%, Se p 22% and Ag s 13%) | 0.0000, 0.2361, 0.0000 | 0.0000 | 0.2793 | 0.0000 | allowed |
| 4.568 | V1 (Ag d 53% and O p 42%) | C4 (Se p 37%, O p 30% and Se d 12%) | 0.0436, 0.0000, 0.0195 | 0.0522 | 0.0000 | 0.0233 | allowed |
| 4.614 | V1 (Ag d 53% and O p 42%) | C5 (O p 30%, Se p 28% and Se d 11%) | 0.0000, 0.0010, 0.0000 | 0.0000 | 0.0012 | 0.0000 | weak |
| 4.628 | V2 (Ag d 54% and O p 39%) | C3 (O p 35%, Se p 22% and Ag s 13%) | 0.0000, 0.0769, 0.0000 | 0.0000 | 0.0935 | 0.0000 | allowed |
| 4.629 | V3 (O p 49% and Ag d 47%) | C2 (O p 33%, Se p 33% and Se d 12%) | 0.0000, 0.0000, 0.0000 | 0.0000 | 0.0000 | 0.0000 | forbidden |
| 4.677 | V1 (Ag d 53% and O p 42%) | C6 (O p 35%, Se p 31% and Se d 12%) | 0.0000, 0.0087, 0.0000 | 0.0000 | 0.0106 | 0.0000 | weak |

At (-0.5, -0.5, 0):

| ΔE (eV) | From | To | r² along x, y, z (Å²) | f along x | f along y | f along z | Kind |
| --- | --- | --- | --- | --- | --- | --- | --- |
| 4.112 | V1 (Ag d 54% and O p 41%) | C1 (O p 33% and Se p 33%) | 0.1534, 0.0000, 0.2935 | 0.1656 | 0.0000 | 0.3168 | allowed |
| 4.121 | V1 (Ag d 54% and O p 41%) | C2 (O p 39% and Se p 24%) | 0.0000, 0.0619, 0.0000 | 0.0000 | 0.0669 | 0.0000 | allowed |
| 4.129 | V1 (Ag d 54% and O p 41%) | C3 (Se p 35%, O p 32% and Se d 12%) | 0.0000, 0.0000, 0.0000 | 0.0000 | 0.0000 | 0.0000 | forbidden |
| 4.172 | V1 (Ag d 54% and O p 41%) | C4 (Se p 35%, O p 33% and Se d 14%) | 0.0000, 0.0000, 0.0000 | 0.0000 | 0.0000 | 0.0000 | forbidden |
| 4.226 | V2 (Ag d 53% and O p 38%) | C1 (O p 33% and Se p 33%) | 0.0000, 0.0000, 0.0000 | 0.0000 | 0.0000 | 0.0000 | forbidden |
| 4.234 | V2 (Ag d 53% and O p 38%) | C2 (O p 39% and Se p 24%) | 0.0000, 0.0000, 0.0000 | 0.0000 | 0.0000 | 0.0000 | forbidden |
| 4.243 | V2 (Ag d 53% and O p 38%) | C3 (Se p 35%, O p 32% and Se d 12%) | 0.2536, 0.0000, 0.1476 | 0.2824 | 0.0000 | 0.1643 | allowed |
| 4.262 | V1 (Ag d 54% and O p 41%) | C5 (O p 32% and Se p 28%) | 0.0000, 0.0041, 0.0000 | 0.0000 | 0.0046 | 0.0000 | weak |
| 4.286 | V2 (Ag d 53% and O p 38%) | C4 (Se p 35%, O p 33% and Se d 14%) | 0.0000, 0.0083, 0.0000 | 0.0000 | 0.0093 | 0.0000 | weak |
| 4.322 | V3 (O p 50% and Ag d 46%) | C1 (O p 33% and Se p 33%) | 0.0000, 0.0006, 0.0000 | 0.0000 | 0.0007 | 0.0000 | forbidden |
| 4.331 | V3 (O p 50% and Ag d 46%) | C2 (O p 39% and Se p 24%) | 0.0110, 0.0000, 0.0952 | 0.0126 | 0.0000 | 0.1082 | allowed |
| 4.339 | V3 (O p 50% and Ag d 46%) | C3 (Se p 35%, O p 32% and Se d 12%) | 0.0000, 0.0000, 0.0000 | 0.0000 | 0.0000 | 0.0000 | forbidden |

At (0.2, 0.2, 0.5):

| ΔE (eV) | From | To | r² along x, y, z (Å²) | f along x | f along y | f along z | Kind |
| --- | --- | --- | --- | --- | --- | --- | --- |
| 4.138 | V1 (Ag d 53% and O p 41%) | C1 (O p 30%, Se p 18%, Ag s 14%, O s 13% and K s 12%) | 0.0000, 0.0174, 0.0000 | 0.0000 | 0.0189 | 0.0000 | weak |
| 4.196 | V2 (Ag d 56% and O p 37%) | C1 (O p 30%, Se p 18%, Ag s 14%, O s 13% and K s 12%) | 0.4446, 0.0000, 0.0037 | 0.4897 | 0.0000 | 0.0041 | allowed |
| 4.527 | V3 (O p 49% and Ag d 46%) | C1 (O p 30%, Se p 18%, Ag s 14%, O s 13% and K s 12%) | 0.0004, 0.0000, 0.0035 | 0.0005 | 0.0000 | 0.0042 | weak |
| 4.597 | V1 (Ag d 53% and O p 41%) | C2 (O p 30%, Ag s 20%, Se p 15%, K s 13% and O s 11%) | 0.2464, 0.0000, 0.0253 | 0.2972 | 0.0000 | 0.0305 | allowed |
| 4.623 | V4 (Ag d 54% and O p 43%) | C1 (O p 30%, Se p 18%, Ag s 14%, O s 13% and K s 12%) | 0.0000, 0.2260, 0.0000 | 0.0000 | 0.2742 | 0.0000 | allowed |
| 4.655 | V2 (Ag d 56% and O p 37%) | C2 (O p 30%, Ag s 20%, Se p 15%, K s 13% and O s 11%) | 0.0000, 0.0279, 0.0000 | 0.0000 | 0.0341 | 0.0000 | weak |
| 4.811 | V5 (Ag d 48% and O p 45%) | C1 (O p 30%, Se p 18%, Ag s 14%, O s 13% and K s 12%) | 0.0070, 0.0000, 0.2654 | 0.0088 | 0.0000 | 0.3352 | allowed |
| 4.856 | V6 (Ag d 51% and O p 44%) | C1 (O p 30%, Se p 18%, Ag s 14%, O s 13% and K s 12%) | 0.0000, 0.0005, 0.0000 | 0.0000 | 0.0006 | 0.0000 | forbidden |
| 4.985 | V3 (O p 49% and Ag d 46%) | C2 (O p 30%, Ag s 20%, Se p 15%, K s 13% and O s 11%) | 0.0000, 0.1883, 0.0000 | 0.0000 | 0.2464 | 0.0000 | allowed |
| 4.992 | V7 (O p 67%, Ag d 13% and Se p 11%) | C1 (O p 30%, Se p 18%, Ag s 14%, O s 13% and K s 12%) | 0.0000, 0.0230, 0.0000 | 0.0000 | 0.0302 | 0.0000 | weak |
| 5.051 | V1 (Ag d 53% and O p 41%) | C3 (O p 35%, Se p 30% and Se d 11%) | 0.0436, 0.0000, 0.0494 | 0.0578 | 0.0000 | 0.0655 | allowed |
| 5.082 | V4 (Ag d 54% and O p 43%) | C2 (O p 30%, Ag s 20%, Se p 15%, K s 13% and O s 11%) | 0.0121, 0.0000, 0.0000 | 0.0162 | 0.0000 | 0.0000 | weak |

At Γ:

| ΔE (eV) | From | To | r² along x, y, z (Å²) | f along x | f along y | f along z | Kind |
| --- | --- | --- | --- | --- | --- | --- | --- |
| 4.585 | V1 (Ag d 59% and O p 32%) | C1 (K s 25%, O p 23%, Ag s 21% and O s 13%) | 0.0000, 0.0782, 0.0000 | 0.0000 | 0.0940 | 0.0000 | allowed |
| 4.602 | V1 (Ag d 59% and O p 32%) | C2 (O p 30%, K s 20%, Ag s 16% and O s 13%) | 0.0000, 0.0000, 0.0000 | 0.0000 | 0.0000 | 0.0000 | forbidden |
| 4.677 | V2 (Ag d 63% and O p 28%) | C1 (K s 25%, O p 23%, Ag s 21% and O s 13%) | 0.0000, 0.0000, 0.0000 | 0.0000 | 0.0000 | 0.0000 | forbidden |
| 4.694 | V2 (Ag d 63% and O p 28%) | C2 (O p 30%, K s 20%, Ag s 16% and O s 13%) | 0.0000, 0.0145, 0.0000 | 0.0000 | 0.0178 | 0.0000 | weak |
| 4.847 | V3 (O p 48% and Ag d 44%) | C1 (K s 25%, O p 23%, Ag s 21% and O s 13%) | 0.0000, 0.0000, 0.0000 | 0.0000 | 0.0000 | 0.0000 | forbidden |
| 4.861 | V4 (Ag d 55% and O p 43%) | C1 (K s 25%, O p 23%, Ag s 21% and O s 13%) | 0.0137, 0.0000, 0.1782 | 0.0174 | 0.0000 | 0.2274 | allowed |
| 4.864 | V3 (O p 48% and Ag d 44%) | C2 (O p 30%, K s 20%, Ag s 16% and O s 13%) | 0.0011, 0.0000, 0.3479 | 0.0014 | 0.0000 | 0.4442 | allowed |
| 4.879 | V4 (Ag d 55% and O p 43%) | C2 (O p 30%, K s 20%, Ag s 16% and O s 13%) | 0.0000, 0.0000, 0.0000 | 0.0000 | 0.0000 | 0.0000 | forbidden |
| 5.101 | V5+6 (O p 49% and Ag d 44%) | C1 (K s 25%, O p 23%, Ag s 21% and O s 13%) | 0.0300, 0.0507, 0.1075 | 0.0401 | 0.0679 | 0.1439 | allowed |
| 5.118 | V5+6 (O p 49% and Ag d 44%) | C2 (O p 30%, K s 20%, Ag s 16% and O s 13%) | 0.0000, 0.0000, 0.0000 | 0.0000 | 0.0000 | 0.0000 | forbidden |
| 5.129 | V7 (Ag d 62% and O p 34%) | C1 (K s 25%, O p 23%, Ag s 21% and O s 13%) | 0.0000, 0.0000, 0.0000 | 0.0000 | 0.0000 | 0.0000 | forbidden |
| 5.146 | V7 (Ag d 62% and O p 34%) | C2 (O p 30%, K s 20%, Ag s 16% and O s 13%) | 0.0681, 0.0000, 0.0585 | 0.0920 | 0.0000 | 0.0790 | allowed |

The lowest transition, at (-0.333, 0.333, 0), goes from Ag d 53% and O p 42% to O p 35%, Se p 25% and O s 10%. It is allowed, with f = 0.068 along y.

#### The spectrum

These are rows of VASP's imaginary part, every 0.1 eV and then every 0.5, on the 6×6×2 mesh, from just under the gap, before any shift.

```
  frequency dependent IMAGINARY DIELECTRIC FUNCTION (independent particle, no local field effects) density-density
     E(ev)      X         Y         Z        XY        YZ        ZX
    3.700000    0.000000    0.000000    0.000000    0.000000    0.000000    0.000000
    3.800000    0.000000    0.000000    0.000000    0.000000    0.000000    0.000000
    3.900000    0.000000    0.000000    0.000000    0.000000    0.000000    0.000000
    4.000000    0.002480    0.009075    0.004914   -0.000000    0.000000   -0.002953
    4.100000    0.543842    0.645379    1.154254   -0.000000    0.000000   -0.736106
    4.200000    1.950306    1.555520    0.919179   -0.000000    0.000000   -0.243790
    4.300000    1.502324    1.326182    0.593125   -0.000000    0.000000   -0.235205
    4.400000    1.861085    1.679763    0.608016   -0.000000    0.000000   -0.237656
    4.500000    1.986990    1.536054    0.589512   -0.000000    0.000000   -0.190113
    4.600000    1.805937    1.341467    0.664237   -0.000000    0.000000   -0.056064
    4.700000    1.418585    1.165661    0.849929   -0.000000    0.000000   -0.026386
    4.800000    1.438286    1.164127    1.867766    0.000000    0.000000    0.046510
    4.900000    1.104555    0.951088    2.030106   -0.000000    0.000000   -0.079960
    5.000000    1.234506    1.148118    2.122662   -0.000000    0.000000   -0.198444
    5.100000    2.124410    1.552424    2.361090   -0.000000    0.000000   -0.841762
    5.200000    2.428782    1.742750    2.015636   -0.000000    0.000000   -0.408031
    5.300000    2.010822    1.335539    2.115094   -0.000000    0.000000   -0.566362
    5.400000    2.840367    1.910645    1.432105   -0.000000    0.000000   -0.625593
    5.500000    3.502806    2.379544    1.761832   -0.000000    0.000000   -0.766215
    5.600000    3.676667    2.375558    1.940682   -0.000000    0.000000   -0.503549
    5.700000    3.591947    2.042546    1.875881   -0.000000    0.000000   -0.450422
    5.800000    3.571510    2.360835    2.130981   -0.000000    0.000000   -0.070471
    5.900000    3.219214    2.277574    2.345730    0.000000    0.000000    0.187341
    6.000000    2.915407    2.272641    2.646954    0.000000    0.000000   -0.002384
    6.100000    2.575574    2.240007    3.051569    0.000000    0.000000    0.069100
    6.200000    2.583682    2.042904    3.288117   -0.000000    0.000000   -0.065050
    6.300000    2.557001    2.079179    3.237592   -0.000000    0.000000   -0.124538
    6.400000    2.273078    2.314611    3.100134    0.000000    0.000000    0.009628
    6.500000    2.404035    2.450209    3.678167    0.000000    0.000000    0.295584
    6.600000    2.520984    2.216711    3.501117    0.000000    0.000000    0.219780
    6.700000    2.452799    2.123595    3.101792    0.000000    0.000000    0.208308
    6.800000    2.414945    1.905228    2.942483    0.000000    0.000000    0.200952
    6.900000    2.542577    1.811028    2.940588    0.000000    0.000000    0.256258
    7.000000    2.099344    1.585237    2.432177    0.000000    0.000000    0.235479
    7.100000    2.217572    1.861234    2.325485    0.000000    0.000000    0.223763
    7.200000    2.670825    1.654944    2.914608   -0.000000    0.000000   -0.509020
    7.300000    2.622970    1.860464    2.384268   -0.000000    0.000000   -0.138325
    7.400000    2.475093    2.299350    2.527622   -0.000000    0.000000   -0.084428
    7.500000    2.739914    2.240624    2.803112    0.000000    0.000000    0.269691
    7.600000    2.537085    2.101783    2.514254    0.000000    0.000000    0.216825
    7.700000    2.423157    2.059085    2.642559    0.000000    0.000000    0.217452
    7.800000    2.367148    1.893112    2.501185    0.000000    0.000000    0.266108
    7.900000    1.779096    1.577725    2.246973    0.000000    0.000000    0.151751
    8.000000    1.922068    1.634945    2.492497   -0.000000    0.000000   -0.016418
    8.100000    2.051051    1.439816    2.441401   -0.000000    0.000000   -0.298753
    8.200000    2.430720    1.584212    2.351769   -0.000000    0.000000   -0.013937
    8.300000    2.913597    1.497339    2.841326   -0.000000    0.000000   -0.067489
    8.400000    2.634075    1.429638    2.609406    0.000000    0.000000    0.272167
    8.500000    2.608359    1.597161    2.571245    0.000000    0.000000    0.023153
    8.600000    2.833643    1.712662    2.519820    0.000000    0.000000    0.038734
    8.700000    3.003347    1.742939    2.192891   -0.000000    0.000000   -0.284853
    8.800000    3.024605    1.519465    2.928687   -0.000000    0.000000   -0.381666
    8.900000    1.991741    1.605287    2.098397   -0.000000    0.000000   -0.315283
    9.000000    2.125818    1.270387    2.537727    0.000000    0.000000    0.039908
    9.100000    2.257277    1.525151    2.995204    0.000000    0.000000    0.081049
    9.200000    2.008229    1.586562    3.244835   -0.000000    0.000000   -0.040234
    9.300000    2.075817    1.883666    2.244380   -0.000000    0.000000   -0.076953
    9.400000    2.129265    1.971154    1.574224   -0.000000    0.000000   -0.184830
    9.500000    2.868166    2.294229    1.664453   -0.000000    0.000000   -0.430839
    9.600000    3.250320    3.000750    1.853671   -0.000000    0.000000   -0.568236
    9.700000    3.299494    3.321402    2.840128   -0.000000    0.000000   -0.786602
    9.800000    3.289096    3.603329    2.476585   -0.000000    0.000000   -0.365496
    9.900000    3.221328    3.936579    2.369387   -0.000000    0.000000   -0.348810
   10.000000    3.748709    4.078951    2.325102   -0.000000    0.000000   -0.289563
   10.100000    3.875073    4.033651    2.267850   -0.000000    0.000000   -0.195773
   10.200000    3.675139    3.930204    2.253727   -0.000000    0.000000   -0.084447
   10.300000    3.432733    3.464855    2.379731    0.000000    0.000000    0.030710
   10.400000    2.808638    2.974447    2.236305    0.000000    0.000000    0.111081
   10.500000    2.614775    3.077730    2.392999    0.000000    0.000000    0.120043
   10.600000    3.227465    3.486201    2.737445    0.000000    0.000000    0.111503
   10.700000    2.781068    3.165038    2.445589    0.000000    0.000000    0.144711
   10.800000    2.757606    2.734795    2.318101    0.000000    0.000000    0.094586
   10.900000    2.541793    2.702651    2.778940    0.000000    0.000000    0.143649
   11.000000    2.506633    2.705373    2.481755    0.000000    0.000000    0.022826
   11.100000    2.442560    2.715782    2.436204    0.000000    0.000000    0.040371
   11.200000    2.501188    2.902880    2.346111    0.000000    0.000000    0.003518
   11.300000    1.997294    2.552843    2.508634   -0.000000    0.000000   -0.013029
   11.400000    2.160391    2.491195    3.074386    0.000000    0.000000    0.003550
   11.500000    2.132301    2.599880    2.384326   -0.000000    0.000000   -0.156811
   11.600000    2.104239    2.602017    1.791731   -0.000000    0.000000   -0.102634
   11.700000    1.814260    2.131912    1.587907   -0.000000    0.000000   -0.080807
   11.800000    1.945957    2.030404    1.791367   -0.000000    0.000000   -0.113526
   11.900000    1.992316    1.775228    2.013697   -0.000000    0.000000   -0.090076
   12.000000    2.017149    1.845169    1.978386    0.000000    0.000000   -0.017597
   12.100000    2.062550    1.810683    2.045434    0.000000    0.000000    0.031929
   12.200000    1.878561    1.720824    2.102329    0.000000    0.000000    0.134210
   12.300000    1.836819    1.578606    2.007338    0.000000    0.000000   -0.012592
   12.400000    1.730451    1.497133    1.697429    0.000000    0.000000   -0.011551
   12.500000    1.753895    1.576695    1.914094   -0.000000    0.000000   -0.088464
   12.600000    1.775588    1.793354    1.849829   -0.000000    0.000000   -0.064019
   12.700000    1.812823    1.673031    1.803196    0.000000    0.000000    0.004783
   12.800000    1.626856    1.628680    1.513695    0.000000    0.000000    0.129485
   12.900000    1.590819    1.797038    1.565299    0.000000    0.000000    0.058713
   13.000000    1.597650    1.783343    1.885923    0.000000    0.000000   -0.010748
   13.100000    1.568486    1.671775    1.727769    0.000000    0.000000    0.062934
   13.200000    1.613792    1.716056    1.466648    0.000000    0.000000    0.112577
   13.300000    1.512748    1.624652    1.404027    0.000000    0.000000    0.149586
   13.400000    1.590847    1.332278    1.365381    0.000000    0.000000    0.162951
   13.500000    1.636028    1.299013    1.165536    0.000000    0.000000    0.110760
   13.600000    1.661237    1.260168    1.172194    0.000000    0.000000    0.212569
   13.700000    1.374237    1.064074    1.148690    0.000000    0.000000    0.108361
   13.800000    1.452784    0.963360    1.109261    0.000000    0.000000    0.000291
   13.900000    1.330230    1.149542    1.086617    0.000000    0.000000    0.038064
   14.000000    1.148082    1.032066    0.953294    0.000000    0.000000    0.023598
   14.500000    1.065158    0.942976    0.886843    0.000000    0.000000   -0.004596
   15.000000    1.373993    1.042020    0.991083   -0.000000    0.000000   -0.036436
   15.500000    1.155324    1.161881    1.004385    0.000000    0.000000    0.001656
   16.000000    1.198237    1.042890    1.139907   -0.000000    0.000000   -0.043326
   16.500000    1.397140    1.369075    1.272493    0.000000    0.000000    0.123322
   17.000000    1.148403    1.209180    1.214370    0.000000    0.000000    0.044012
   17.500000    1.237420    1.148475    1.369699    0.000000    0.000000    0.086722
   18.000000    0.994728    1.130767    1.327216    0.000000    0.000000    0.091708
   18.500000    1.069436    1.127001    1.214183    0.000000    0.000000    0.037303
   19.000000    0.944321    1.076976    1.148162    0.000000    0.000000    0.107096
   19.500000    1.345944    1.483755    2.015133   -0.000000    0.000000   -0.307837
   20.000000    1.497284    1.556601    1.754639   -0.000000    0.000000   -0.096701
   20.500000    1.347746    1.565884    1.527956    0.000000    0.000000    0.063061
   21.000000    1.286843    1.420326    1.376452    0.000000    0.000000    0.108821
   21.500000    1.477776    1.617326    1.278455    0.000000    0.000000    0.020628
   22.000000    1.540042    1.635915    1.243552   -0.000000    0.000000   -0.091686
   22.500000    1.764487    1.903044    1.361352   -0.000000    0.000000   -0.054126
   23.000000    2.043817    1.989292    1.850295    0.000000    0.000000    0.054581
   23.500000    1.917220    1.727524    2.693762   -0.000000    0.000000   -0.141588
```

Every transition under 30 eV was moved up by the 1.225 eV that brings the gap to HSE06's, with its dipole kept, and ε₁ was found again. That takes the mean static permittivity from 3.23 to 2.96, with principal values from 2.84 to 3.12.

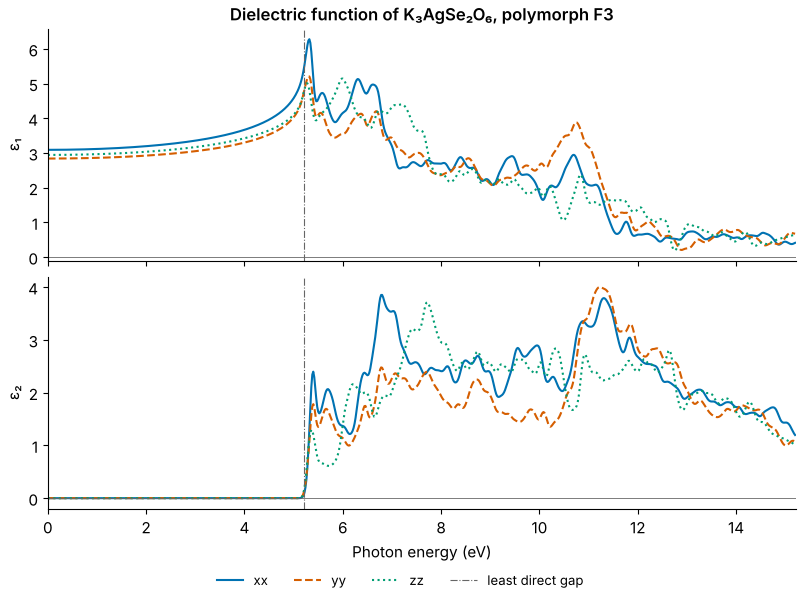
The real (top) and imaginary (bottom) diagonal parts of the dielectric tensor from independent transitions in r²SCAN+rVV10, moved up by 1.23 eV to HSE06's gap, smoothed by 0.05 eV.

The table gives the tensor that results, in the axes above, each value as a mean over 0.02 eV. The complex index is n + ik = √ε, the absorption coefficient is α = 4πk/λ, and the reflectance face on is |(√ε − 1)/(√ε + 1)|². In the table n, k and α are those of the mean of the tensor's diagonal, and R is the mean over its three principal polarisations.

| Energy (eV) | ε₁ xx | ε₁ yy | ε₁ zz | ε₁ xz | ε₂ xx | ε₂ yy | ε₂ zz | ε₂ xz | n | k | α (1/µm) | R (%) |
| --- | --- | --- | --- | --- | --- | --- | --- | --- | --- | --- | --- | --- |
| 0.0 | 3.09 | 2.84 | 2.94 | -0.07 | 0.00 | 0.00 | 0.00 | 0.00 | 1.720 | 0.000 | 0.00 | 7.0 |
| 0.5 | 3.10 | 2.84 | 2.95 | -0.07 | 0.00 | 0.00 | 0.00 | 0.00 | 1.722 | 0.000 | 0.00 | 7.0 |
| 1.0 | 3.12 | 2.86 | 2.97 | -0.07 | 0.00 | 0.00 | 0.00 | 0.00 | 1.726 | 0.000 | 0.00 | 7.1 |
| 1.5 | 3.15 | 2.89 | 2.99 | -0.07 | 0.00 | 0.00 | 0.00 | 0.00 | 1.735 | 0.000 | 0.00 | 7.2 |
| 2.0 | 3.20 | 2.92 | 3.03 | -0.08 | 0.00 | 0.00 | 0.00 | 0.00 | 1.747 | 0.000 | 0.00 | 7.4 |
| 2.5 | 3.26 | 2.98 | 3.09 | -0.08 | 0.00 | 0.00 | 0.00 | 0.00 | 1.764 | 0.000 | 0.00 | 7.6 |
| 3.0 | 3.36 | 3.05 | 3.17 | -0.09 | 0.00 | 0.00 | 0.00 | 0.00 | 1.787 | 0.000 | 0.00 | 8.0 |
| 3.5 | 3.48 | 3.15 | 3.28 | -0.10 | 0.00 | 0.00 | 0.00 | 0.00 | 1.818 | 0.000 | 0.00 | 8.4 |
| 4.0 | 3.67 | 3.30 | 3.42 | -0.12 | 0.00 | 0.00 | 0.00 | 0.00 | 1.861 | 0.000 | 0.00 | 9.1 |
| 4.3 | 3.82 | 3.42 | 3.55 | -0.13 | 0.00 | 0.00 | 0.00 | 0.00 | 1.897 | 0.000 | 0.00 | 9.6 |
| 4.4 | 3.89 | 3.47 | 3.60 | -0.14 | 0.00 | 0.00 | 0.00 | 0.00 | 1.911 | 0.000 | 0.00 | 9.8 |
| 4.5 | 3.96 | 3.53 | 3.65 | -0.15 | 0.00 | 0.00 | 0.00 | 0.00 | 1.927 | 0.000 | 0.00 | 10.0 |
| 4.6 | 4.04 | 3.60 | 3.71 | -0.16 | 0.00 | 0.00 | 0.00 | 0.00 | 1.945 | 0.000 | 0.00 | 10.3 |
| 4.7 | 4.14 | 3.67 | 3.78 | -0.17 | 0.00 | 0.00 | 0.00 | 0.00 | 1.966 | 0.000 | 0.00 | 10.6 |
| 4.8 | 4.25 | 3.76 | 3.87 | -0.19 | 0.00 | 0.00 | 0.00 | 0.00 | 1.990 | 0.000 | 0.00 | 10.9 |
| 4.9 | 4.39 | 3.87 | 3.97 | -0.21 | 0.00 | 0.00 | 0.00 | 0.00 | 2.019 | 0.000 | 0.00 | 11.4 |
| 5.0 | 4.57 | 4.02 | 4.10 | -0.25 | 0.00 | 0.00 | 0.00 | 0.00 | 2.056 | 0.000 | 0.00 | 11.9 |
| 5.1 | 4.83 | 4.23 | 4.28 | -0.30 | 0.00 | 0.00 | 0.00 | 0.00 | 2.109 | 0.000 | 0.00 | 12.7 |
| 5.2 | 5.27 | 4.63 | 4.63 | -0.44 | 0.00 | 0.00 | 0.00 | 0.00 | 2.201 | 0.000 | 0.00 | 14.0 |
| 5.3 | 6.31 | 5.19 | 5.26 | -0.69 | 0.71 | 0.95 | 1.52 | -0.96 | 2.373 | 0.223 | 11.99 | 17.0 |
| 5.4 | 4.07 | 3.80 | 3.71 | 0.08 | 3.22 | 2.63 | 1.28 | -0.17 | 2.049 | 0.580 | 31.75 | 15.0 |
| 5.5 | 4.61 | 4.20 | 3.99 | -0.05 | 1.47 | 1.27 | 0.65 | -0.25 | 2.084 | 0.271 | 15.11 | 13.1 |
| 5.6 | 4.78 | 4.15 | 4.14 | -0.03 | 1.82 | 1.68 | 0.69 | -0.23 | 2.113 | 0.330 | 18.75 | 13.8 |
| 5.7 | 4.20 | 3.53 | 4.32 | -0.01 | 2.15 | 1.68 | 0.60 | -0.19 | 2.036 | 0.363 | 20.96 | 13.2 |
| 5.8 | 3.90 | 3.43 | 4.57 | 0.00 | 1.97 | 1.49 | 0.64 | -0.07 | 2.021 | 0.338 | 19.89 | 12.8 |
| 5.9 | 3.99 | 3.50 | 4.90 | -0.06 | 1.39 | 1.16 | 0.77 | -0.06 | 2.050 | 0.271 | 16.19 | 12.6 |
| 6.0 | 4.22 | 3.56 | 5.37 | -0.15 | 1.33 | 1.17 | 1.36 | 0.02 | 2.115 | 0.304 | 18.47 | 13.6 |
| 6.1 | 4.24 | 3.67 | 4.98 | -0.40 | 1.16 | 0.95 | 1.77 | -0.03 | 2.095 | 0.308 | 19.05 | 13.3 |
| 6.2 | 4.71 | 3.96 | 4.37 | -0.44 | 1.23 | 1.07 | 2.22 | -0.20 | 2.115 | 0.356 | 22.39 | 13.9 |
| 6.3 | 5.32 | 4.16 | 4.21 | -0.56 | 1.85 | 1.29 | 2.12 | -0.72 | 2.174 | 0.403 | 25.74 | 15.0 |
| 6.4 | 4.90 | 4.28 | 4.13 | 0.00 | 2.33 | 1.47 | 1.86 | -0.51 | 2.152 | 0.438 | 28.42 | 15.0 |
| 6.5 | 4.50 | 3.50 | 3.91 | -0.12 | 2.19 | 1.57 | 1.96 | -0.47 | 2.046 | 0.466 | 30.72 | 13.8 |
| 6.6 | 5.03 | 4.21 | 3.61 | 0.03 | 2.80 | 1.73 | 1.55 | -0.67 | 2.124 | 0.477 | 31.92 | 14.9 |
| 6.7 | 5.00 | 4.44 | 4.30 | 0.08 | 3.25 | 2.01 | 1.62 | -0.73 | 2.202 | 0.520 | 35.34 | 16.4 |
| 6.8 | 3.70 | 3.45 | 4.18 | 0.49 | 4.07 | 2.54 | 1.89 | -0.59 | 2.061 | 0.687 | 47.34 | 16.7 |
| 6.9 | 3.51 | 3.32 | 4.07 | 0.55 | 3.62 | 2.05 | 1.95 | -0.51 | 2.008 | 0.632 | 44.21 | 15.4 |
| 7.0 | 3.28 | 3.50 | 4.40 | 0.74 | 3.45 | 2.28 | 1.99 | -0.21 | 2.032 | 0.633 | 44.89 | 15.8 |
| 7.1 | 2.48 | 3.10 | 4.36 | 0.44 | 3.50 | 2.38 | 2.34 | 0.21 | 1.951 | 0.702 | 50.54 | 15.7 |
| 7.2 | 2.67 | 3.10 | 4.42 | 0.23 | 2.84 | 2.24 | 2.54 | 0.04 | 1.954 | 0.651 | 47.48 | 14.8 |
| 7.3 | 2.54 | 2.89 | 4.30 | 0.31 | 2.69 | 2.30 | 3.03 | -0.05 | 1.929 | 0.692 | 51.21 | 14.9 |
| 7.4 | 2.79 | 2.93 | 3.94 | 0.19 | 2.54 | 1.99 | 3.38 | -0.01 | 1.921 | 0.686 | 51.45 | 14.5 |
| 7.5 | 2.69 | 2.95 | 3.68 | 0.27 | 2.60 | 2.13 | 3.09 | -0.15 | 1.893 | 0.689 | 52.38 | 14.4 |
| 7.6 | 2.51 | 2.98 | 3.62 | 0.37 | 2.50 | 2.36 | 3.17 | -0.01 | 1.883 | 0.711 | 54.80 | 14.6 |
| 7.7 | 2.85 | 2.76 | 3.17 | 0.37 | 2.39 | 2.49 | 4.02 | 0.32 | 1.883 | 0.788 | 61.47 | 15.5 |
| 7.8 | 2.73 | 2.44 | 2.61 | 0.15 | 2.53 | 2.27 | 3.57 | 0.24 | 1.790 | 0.780 | 61.64 | 14.6 |
| 7.9 | 2.74 | 2.46 | 2.40 | 0.16 | 2.39 | 2.12 | 3.12 | 0.22 | 1.750 | 0.727 | 58.21 | 13.5 |
| 8.0 | 2.66 | 2.34 | 2.42 | 0.10 | 2.37 | 1.93 | 2.86 | 0.18 | 1.720 | 0.694 | 56.28 | 12.7 |
| 8.1 | 2.76 | 2.45 | 2.32 | 0.10 | 2.54 | 1.84 | 3.07 | 0.25 | 1.738 | 0.715 | 58.66 | 13.2 |
| 8.2 | 2.33 | 2.37 | 2.11 | -0.10 | 2.42 | 1.74 | 2.73 | 0.37 | 1.659 | 0.692 | 57.50 | 12.2 |
| 8.3 | 2.69 | 2.70 | 2.22 | -0.28 | 2.22 | 1.72 | 2.43 | 0.18 | 1.710 | 0.622 | 52.30 | 11.8 |
| 8.4 | 3.07 | 2.51 | 2.70 | -0.36 | 2.49 | 1.73 | 2.75 | -0.41 | 1.785 | 0.651 | 55.43 | 12.6 |
| 8.5 | 2.67 | 2.87 | 2.37 | 0.02 | 2.70 | 1.78 | 2.41 | -0.18 | 1.752 | 0.656 | 56.50 | 12.6 |
| 8.6 | 2.53 | 2.91 | 2.55 | 0.24 | 2.54 | 2.09 | 2.50 | -0.25 | 1.766 | 0.673 | 58.68 | 13.0 |
| 8.7 | 2.63 | 2.57 | 2.55 | 0.31 | 2.66 | 2.26 | 2.76 | 0.21 | 1.764 | 0.726 | 64.00 | 13.6 |
| 8.8 | 2.16 | 2.22 | 2.02 | 0.01 | 2.68 | 2.23 | 2.70 | 0.28 | 1.650 | 0.769 | 68.60 | 13.3 |
| 8.9 | 2.31 | 2.29 | 2.35 | 0.03 | 2.34 | 2.01 | 2.52 | 0.15 | 1.670 | 0.686 | 61.87 | 12.1 |
| 9.0 | 2.14 | 2.08 | 2.09 | -0.09 | 2.44 | 1.97 | 2.59 | 0.25 | 1.619 | 0.720 | 65.71 | 12.2 |
| 9.1 | 1.98 | 2.01 | 2.05 | -0.22 | 1.94 | 1.70 | 2.33 | 0.13 | 1.556 | 0.639 | 58.94 | 10.4 |
| 9.2 | 2.48 | 2.26 | 2.24 | -0.41 | 2.03 | 1.71 | 2.77 | 0.14 | 1.660 | 0.653 | 60.91 | 11.7 |
| 9.3 | 2.78 | 2.22 | 2.11 | -0.23 | 1.97 | 1.50 | 2.41 | -0.25 | 1.650 | 0.594 | 55.96 | 10.5 |
| 9.4 | 2.86 | 2.23 | 2.04 | 0.11 | 2.26 | 1.58 | 2.33 | -0.14 | 1.661 | 0.619 | 58.97 | 11.1 |
| 9.5 | 2.95 | 2.38 | 2.44 | 0.00 | 2.84 | 1.52 | 2.67 | -0.07 | 1.743 | 0.671 | 64.65 | 12.5 |
| 9.6 | 2.29 | 2.50 | 2.05 | 0.03 | 2.81 | 1.41 | 2.57 | 0.24 | 1.657 | 0.683 | 66.42 | 12.1 |
| 9.7 | 2.37 | 2.66 | 1.86 | -0.31 | 2.70 | 1.51 | 2.68 | 0.11 | 1.665 | 0.690 | 67.82 | 12.6 |
| 9.8 | 2.38 | 2.62 | 1.87 | -0.32 | 2.81 | 1.80 | 2.42 | -0.02 | 1.668 | 0.702 | 69.75 | 12.6 |
| 9.9 | 2.25 | 2.51 | 1.73 | -0.44 | 2.85 | 1.70 | 2.36 | -0.19 | 1.631 | 0.705 | 70.79 | 12.4 |
| 10.0 | 1.94 | 2.75 | 2.21 | -0.14 | 2.96 | 1.39 | 2.85 | -0.46 | 1.676 | 0.716 | 72.54 | 13.1 |
| 10.1 | 1.55 | 2.57 | 1.64 | 0.02 | 2.20 | 1.79 | 2.28 | -0.34 | 1.542 | 0.678 | 69.44 | 11.3 |
| 10.2 | 2.02 | 2.70 | 2.13 | 0.15 | 2.24 | 1.21 | 2.49 | -0.14 | 1.630 | 0.608 | 62.89 | 11.0 |
| 10.3 | 1.98 | 3.03 | 1.80 | 0.06 | 2.44 | 1.48 | 2.83 | -0.03 | 1.653 | 0.680 | 71.01 | 12.6 |
| 10.4 | 2.12 | 3.29 | 1.43 | -0.32 | 2.07 | 1.50 | 2.79 | 0.11 | 1.643 | 0.645 | 67.97 | 12.5 |
| 10.5 | 2.50 | 3.53 | 1.07 | -0.23 | 1.89 | 1.70 | 2.10 | -0.14 | 1.643 | 0.577 | 61.41 | 11.6 |
| 10.6 | 2.67 | 3.45 | 1.31 | -0.32 | 2.26 | 2.07 | 1.65 | -0.16 | 1.682 | 0.593 | 63.68 | 11.4 |
| 10.7 | 3.01 | 3.83 | 1.78 | -0.33 | 2.65 | 2.02 | 1.66 | -0.40 | 1.795 | 0.588 | 63.77 | 12.1 |
| 10.8 | 2.62 | 3.76 | 2.33 | -0.25 | 3.31 | 2.94 | 1.75 | -0.54 | 1.850 | 0.720 | 78.84 | 14.3 |
| 10.9 | 2.18 | 3.27 | 2.05 | 0.06 | 3.48 | 3.48 | 3.13 | -0.90 | 1.828 | 0.919 | 101.48 | 17.4 |
| 11.0 | 2.10 | 3.23 | 1.56 | 0.41 | 3.26 | 3.37 | 2.60 | -0.45 | 1.752 | 0.878 | 97.93 | 16.3 |
| 11.1 | 2.04 | 2.92 | 1.65 | 0.26 | 3.24 | 3.89 | 2.32 | -0.32 | 1.740 | 0.906 | 101.89 | 16.3 |
| 11.2 | 2.12 | 2.46 | 1.46 | 0.34 | 3.54 | 4.09 | 2.35 | -0.32 | 1.718 | 0.968 | 109.92 | 17.3 |
| 11.3 | 1.59 | 2.03 | 1.62 | 0.44 | 3.79 | 3.96 | 2.20 | -0.24 | 1.658 | 1.000 | 114.51 | 17.6 |
| 11.4 | 1.16 | 1.62 | 1.61 | 0.47 | 3.68 | 3.95 | 2.24 | -0.14 | 1.591 | 1.034 | 119.43 | 18.2 |
| 11.5 | 0.74 | 1.14 | 1.69 | 0.41 | 3.48 | 3.62 | 2.34 | 0.03 | 1.509 | 1.042 | 121.50 | 18.4 |
| 11.6 | 0.63 | 1.14 | 1.60 | 0.42 | 3.01 | 3.07 | 2.20 | -0.03 | 1.432 | 0.964 | 113.34 | 16.7 |
| 11.7 | 0.85 | 1.19 | 1.58 | 0.21 | 2.63 | 3.28 | 2.38 | 0.13 | 1.453 | 0.951 | 112.73 | 16.2 |
| 11.8 | 1.13 | 1.44 | 1.58 | 0.16 | 3.14 | 3.19 | 2.69 | 0.19 | 1.532 | 0.981 | 117.32 | 16.9 |
| 11.9 | 0.54 | 0.80 | 1.28 | 0.17 | 2.85 | 3.29 | 2.44 | 0.11 | 1.391 | 1.028 | 124.04 | 18.0 |
| 12.0 | 0.68 | 0.80 | 1.30 | 0.12 | 2.67 | 2.71 | 2.34 | 0.11 | 1.353 | 0.951 | 115.66 | 16.1 |
| 12.1 | 0.65 | 0.91 | 1.44 | 0.08 | 2.55 | 2.66 | 2.76 | 0.14 | 1.386 | 0.958 | 117.50 | 16.4 |
| 12.2 | 0.68 | 1.09 | 1.14 | -0.03 | 2.51 | 2.68 | 2.48 | 0.05 | 1.360 | 0.939 | 116.07 | 15.8 |
| 12.3 | 0.58 | 0.85 | 0.97 | 0.04 | 2.50 | 2.87 | 2.61 | 0.03 | 1.337 | 0.994 | 123.93 | 17.1 |
| 12.4 | 0.50 | 0.80 | 1.06 | -0.01 | 2.57 | 2.90 | 2.32 | 0.00 | 1.323 | 0.982 | 123.43 | 16.9 |
| 12.5 | 0.39 | 0.52 | 1.06 | 0.01 | 2.24 | 2.66 | 2.53 | 0.00 | 1.269 | 0.976 | 123.68 | 17.0 |
| 12.6 | 0.50 | 0.60 | 1.19 | 0.00 | 2.24 | 2.57 | 2.74 | 0.00 | 1.302 | 0.966 | 123.31 | 16.7 |
| 12.7 | 0.52 | 0.57 | 0.11 | -0.05 | 2.21 | 2.61 | 2.68 | -0.12 | 1.210 | 1.033 | 132.92 | 18.7 |
| 12.8 | 0.54 | 0.39 | 0.25 | 0.04 | 2.14 | 2.64 | 1.90 | -0.10 | 1.152 | 0.967 | 125.46 | 17.2 |
| 12.9 | 0.48 | 0.17 | 0.63 | 0.09 | 1.87 | 2.18 | 1.58 | -0.10 | 1.085 | 0.866 | 113.25 | 14.8 |
| 13.0 | 0.74 | 0.25 | 0.93 | 0.08 | 1.92 | 2.07 | 1.80 | -0.12 | 1.157 | 0.834 | 109.85 | 13.7 |
| 13.1 | 0.74 | 0.29 | 0.92 | 0.13 | 1.97 | 1.82 | 2.02 | -0.08 | 1.160 | 0.833 | 110.66 | 13.8 |
| 13.2 | 0.69 | 0.56 | 0.87 | 0.21 | 2.09 | 1.77 | 1.97 | -0.05 | 1.178 | 0.826 | 110.45 | 13.3 |
| 13.3 | 0.59 | 0.43 | 0.77 | 0.18 | 2.08 | 1.87 | 2.13 | 0.05 | 1.164 | 0.870 | 117.32 | 14.6 |
| 13.4 | 0.49 | 0.43 | 0.79 | 0.14 | 1.89 | 1.68 | 1.97 | 0.09 | 1.119 | 0.825 | 112.09 | 13.6 |
| 13.5 | 0.60 | 0.53 | 0.67 | 0.04 | 1.82 | 1.58 | 1.99 | -0.01 | 1.117 | 0.804 | 110.06 | 12.9 |
| 13.6 | 0.52 | 0.62 | 0.54 | 0.06 | 1.81 | 1.53 | 1.78 | 0.00 | 1.085 | 0.787 | 108.43 | 12.6 |
| 13.7 | 0.65 | 0.78 | 0.78 | 0.03 | 1.73 | 1.59 | 1.86 | -0.04 | 1.144 | 0.755 | 104.83 | 11.4 |
| 13.8 | 0.62 | 0.84 | 0.61 | 0.19 | 1.85 | 1.76 | 1.88 | -0.14 | 1.150 | 0.795 | 111.23 | 12.6 |
| 13.9 | 0.57 | 0.74 | 0.49 | 0.20 | 1.82 | 1.64 | 1.83 | -0.01 | 1.109 | 0.794 | 111.91 | 12.8 |
| 14.0 | 0.56 | 0.78 | 0.39 | 0.13 | 1.63 | 1.57 | 1.59 | 0.14 | 1.068 | 0.748 | 106.21 | 11.9 |
| 14.1 | 0.41 | 0.70 | 0.65 | 0.12 | 1.68 | 1.77 | 1.52 | 0.06 | 1.083 | 0.765 | 109.39 | 12.1 |
| 14.2 | 0.61 | 0.65 | 0.82 | 0.05 | 1.56 | 1.71 | 1.70 | 0.04 | 1.115 | 0.743 | 106.90 | 11.3 |
| 14.3 | 0.62 | 0.60 | 0.42 | 0.15 | 1.66 | 1.68 | 1.88 | -0.02 | 1.089 | 0.799 | 115.82 | 13.0 |
| 14.4 | 0.61 | 0.61 | 0.30 | 0.13 | 1.65 | 1.63 | 1.45 | 0.11 | 1.040 | 0.758 | 110.59 | 12.4 |
| 14.5 | 0.68 | 0.42 | 0.43 | 0.15 | 1.45 | 1.64 | 1.41 | 0.13 | 1.023 | 0.734 | 107.88 | 11.8 |
| 14.6 | 0.61 | 0.26 | 0.35 | 0.08 | 1.64 | 1.42 | 1.41 | 0.17 | 0.988 | 0.755 | 111.70 | 12.9 |
| 14.7 | 0.56 | 0.39 | 0.38 | -0.03 | 1.75 | 1.37 | 1.24 | 0.20 | 0.992 | 0.733 | 109.23 | 12.0 |
| 14.8 | 0.43 | 0.37 | 0.49 | 0.06 | 1.79 | 1.35 | 1.25 | 0.16 | 0.989 | 0.741 | 111.12 | 12.2 |
| 14.9 | 0.32 | 0.36 | 0.54 | -0.12 | 1.43 | 1.12 | 1.15 | 0.16 | 0.923 | 0.668 | 100.88 | 11.0 |
| 15.0 | 0.47 | 0.56 | 0.57 | -0.08 | 1.45 | 0.96 | 1.12 | 0.00 | 0.954 | 0.616 | 93.67 | 9.1 |
| 15.1 | 0.36 | 0.75 | 0.64 | -0.04 | 1.40 | 1.05 | 1.07 | 0.03 | 0.973 | 0.602 | 92.20 | 8.7 |
| 15.2 | 0.45 | 0.67 | 0.66 | -0.06 | 1.16 | 1.06 | 0.99 | 0.03 | 0.952 | 0.560 | 86.29 | 7.8 |
| 15.5 | 0.71 | 0.86 | 0.74 | -0.01 | 1.08 | 0.97 | 0.99 | -0.04 | 1.012 | 0.502 | 78.82 | 5.9 |
| 16.0 | 0.91 | 0.93 | 0.96 | -0.01 | 1.34 | 1.12 | 0.96 | -0.16 | 1.097 | 0.518 | 84.01 | 6.0 |
| 16.5 | 0.79 | 1.10 | 1.11 | 0.10 | 1.27 | 1.14 | 1.02 | -0.05 | 1.120 | 0.510 | 85.23 | 6.0 |
| 17.0 | 0.89 | 1.03 | 1.19 | 0.12 | 1.02 | 0.99 | 1.07 | -0.03 | 1.117 | 0.459 | 79.01 | 4.9 |
| 17.5 | 0.85 | 1.11 | 1.17 | 0.13 | 1.12 | 1.19 | 1.18 | 0.03 | 1.141 | 0.510 | 90.42 | 5.9 |
| 18.0 | 0.85 | 1.09 | 1.10 | 0.01 | 1.27 | 1.13 | 1.31 | 0.05 | 1.142 | 0.541 | 98.62 | 6.5 |
| 18.5 | 0.75 | 0.91 | 1.10 | -0.01 | 1.14 | 1.27 | 1.37 | 0.07 | 1.114 | 0.565 | 105.99 | 7.0 |
| 19.0 | 0.84 | 1.02 | 1.14 | 0.00 | 1.19 | 1.08 | 1.34 | 0.15 | 1.133 | 0.531 | 102.18 | 6.2 |
| 19.5 | 0.80 | 1.05 | 0.93 | -0.06 | 1.04 | 1.11 | 1.29 | 0.07 | 1.095 | 0.522 | 103.26 | 6.1 |
| 20.0 | 0.96 | 1.05 | 1.13 | -0.08 | 0.96 | 1.06 | 1.17 | 0.10 | 1.128 | 0.471 | 95.52 | 5.0 |
| 20.5 | 1.31 | 1.33 | 1.56 | -0.12 | 1.02 | 1.19 | 1.34 | 0.09 | 1.271 | 0.465 | 96.71 | 5.4 |
| 21.0 | 0.83 | 1.05 | 0.68 | 0.30 | 1.42 | 1.55 | 1.58 | -0.16 | 1.139 | 0.666 | 141.81 | 9.6 |
| 21.5 | 0.83 | 0.87 | 0.40 | 0.13 | 1.34 | 1.65 | 2.26 | 0.03 | 1.136 | 0.770 | 167.90 | 11.9 |
| 22.0 | 0.90 | 0.94 | 0.52 | -0.04 | 1.19 | 1.49 | 1.39 | 0.10 | 1.084 | 0.625 | 139.34 | 8.6 |
| 22.5 | 1.06 | 0.89 | 0.59 | -0.12 | 1.42 | 1.53 | 1.34 | 0.05 | 1.120 | 0.640 | 145.85 | 8.9 |
| 23.0 | 0.85 | 0.79 | 0.57 | -0.09 | 1.57 | 1.61 | 1.21 | -0.08 | 1.089 | 0.672 | 156.55 | 9.7 |
| 23.5 | 0.77 | 0.86 | 0.69 | 0.05 | 1.67 | 1.72 | 1.27 | -0.03 | 1.120 | 0.693 | 165.09 | 10.0 |
| 24.0 | 0.56 | 0.44 | 0.87 | 0.04 | 2.09 | 2.13 | 1.59 | 0.04 | 1.151 | 0.840 | 204.42 | 13.7 |
| 24.5 | 0.05 | -0.01 | 0.80 | -0.18 | 2.10 | 1.82 | 2.20 | 0.06 | 1.081 | 0.943 | 234.14 | 17.9 |
| 25.0 | -0.43 | -0.24 | -0.84 | 0.01 | 1.88 | 1.83 | 1.88 | -0.11 | 0.845 | 1.103 | 279.53 | 26.9 |

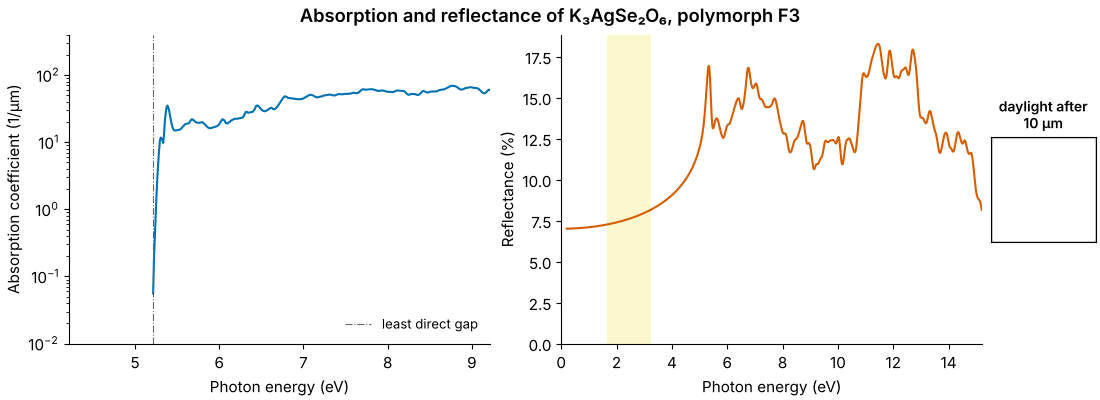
The absorption coefficient of the mean permittivity (left), and the reflectance face on as a mean over polarisations, smoothed by 0.05 eV (middle), moved up by 1.23 eV to HSE06's gap. Yellow marks the visible range. The square is the colour of daylight after 10 µm of the crystal, with no loss to reflection.

Daylight that has passed 10 µm of the crystal has the CIELAB coordinates L* 100, a* 0, b* 0, which is colourless. With no shift it has L* 100, a* 0, b* 0, which is colourless. Daylight and the eye are the CIE's standards, D65 and the observer of 1931.

These are the most prominent peaks of the mean ε₂ between bands below 15 eV, after smoothing by 0.1 eV. The shares are those of the transitions within 0.25 eV of each, by the shells on which they start and end.

| Energy (eV) | ε₂ | Largest shares |
| --- | --- | --- |
| 7.72 | 2.75 | O p → O p 19%, O p → Se p 15% and Ag d → O p 11% |
| 8.72 | 2.48 | O p → O p 20%, O p → Se p 14% and Ag d → O p 10% |
| 11.30 | 3.30 | O p → K d 17%, O p → O p 14% and O p → Se p 11% |

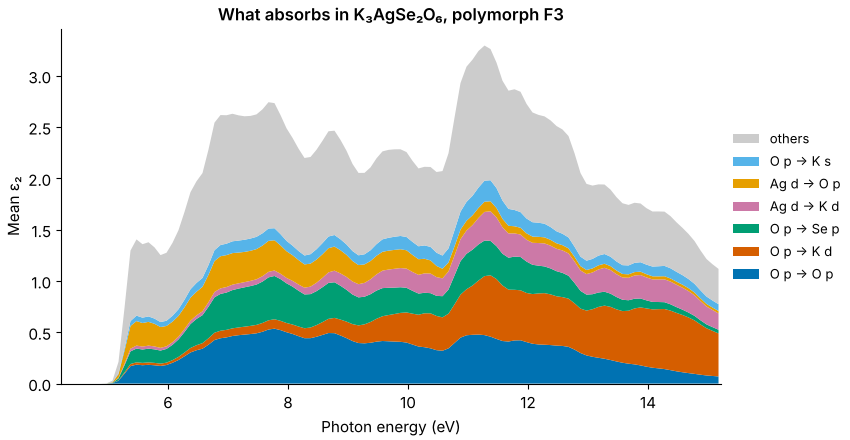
The mean ε₂, moved up by 1.23 eV to HSE06's gap, smoothed by 0.1 eV and split by the shells on which its transitions start and end. The shares are those at the coarser mesh's points, by the states' weights in the atoms' spheres.

#### Energy loss and films

A fast electron loses energy in proportion to −Im(1/ε), which peaks at a plasmon, where ε₁ passes through zero. A peak at which ε₁ stays far from zero comes from transitions between bands, and the main plasmon can lie above the range shown. Local fields, which are left out, move such peaks, and transitions above 30 eV count here only by their static part.

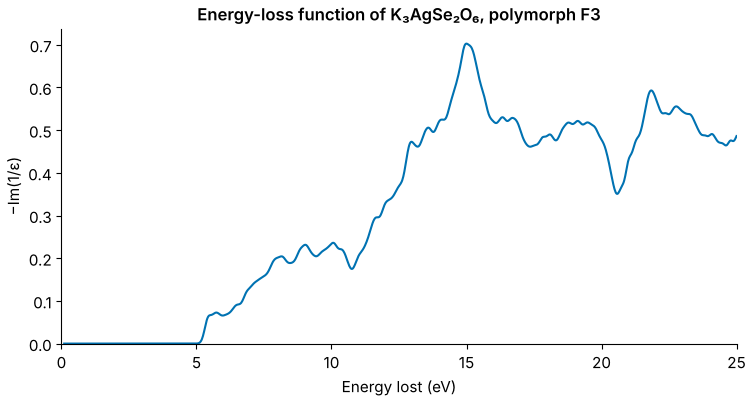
The loss function of the mean permittivity, as fast electrons would see it at small angles, moved up by 1.23 eV to HSE06's gap, smoothed by 0.1 eV.

| Peak (eV) | −Im(1/ε) | ε₁ there | ε₂ there |
| --- | --- | --- | --- |
| 15.00 | 0.70 | 0.53 | 1.18 |
| 21.84 | 0.59 | 0.66 | 1.42 |

A free-standing film of thickness d passes the share |(1 − r²) e^(iδ) / (1 − r² e^(2iδ))|² of the light, with r = (√ε − 1)/(√ε + 1) and δ = 2π √ε d/λ. The table gives it in %, for the mean permittivity.

| Wavelength (nm) | 50 nm | 200 nm | 1000 nm |
| --- | --- | --- | --- |
| 193 | 15.7 | 0.1 | 0.0 |
| 248 | 86.1 | 69.8 | 63.4 |
| 355 | 71.4 | 99.1 | 84.4 |
| 405 | 73.2 | 85.6 | 91.9 |
| 486 | 77.1 | 74.0 | 83.4 |
| 589 | 81.7 | 90.2 | 98.9 |
| 656 | 84.2 | 98.7 | 80.6 |
| 1064 | 92.7 | 79.2 | 85.8 |
| 1550 | 96.3 | 75.9 | 87.9 |
| 2500 | 98.5 | 84.1 | 78.2 |

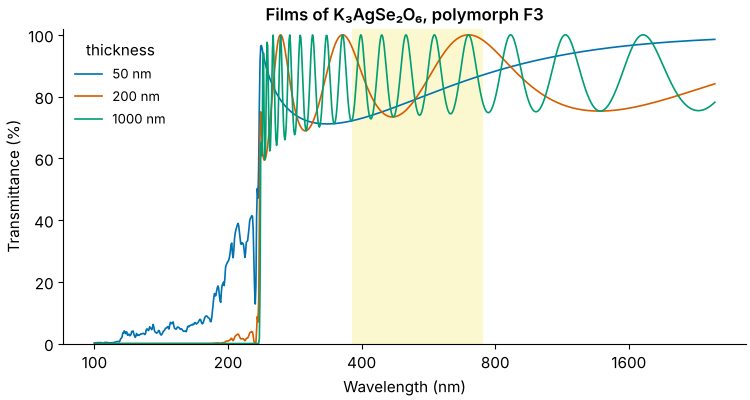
The transmittance of free-standing films of fine grains, with their interference fringes, moved up by 1.23 eV to HSE06's gap. Yellow marks the visible range.

#### Refractive index

Under the gap the principal indices are the roots of the tensor's eigenvalues, and the birefringence is the greatest less the least. The lattice's part, which lowers the index in the infrared, is left out.

| Wavelength (nm) | Least | Middle | Greatest | Mean | Birefringence |
| --- | --- | --- | --- | --- | --- |
| 248 | 1.997 | 2.005 | 2.162 | 2.055 | 0.165 |
| 355 | 1.775 | 1.798 | 1.876 | 1.817 | 0.101 |
| 405 | 1.750 | 1.773 | 1.845 | 1.790 | 0.095 |
| 486 | 1.728 | 1.751 | 1.818 | 1.765 | 0.090 |
| 589 | 1.713 | 1.736 | 1.800 | 1.750 | 0.087 |
| 656 | 1.707 | 1.731 | 1.793 | 1.743 | 0.085 |
| 1064 | 1.693 | 1.716 | 1.776 | 1.728 | 0.082 |
| 1550 | 1.689 | 1.712 | 1.770 | 1.724 | 0.081 |
| 2500 | 1.687 | 1.710 | 1.767 | 1.721 | 0.081 |
| 5000 | 1.686 | 1.709 | 1.766 | 1.720 | 0.081 |

The Abbe number is (n₅₈₉ − 1)/(n₄₈₆ − n₆₅₆) = 0.7497/0.02198 = 34. Infrared phonons and excitons, which are missing, would both lower it.

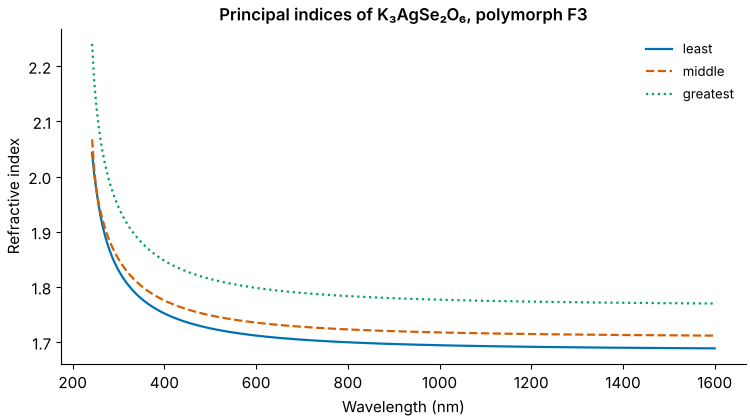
The three principal refractive indices where the crystal doesn't absorb by direct transitions, moved up by 1.23 eV to HSE06's gap. The lattice's part is left out.

Up to 3.91 eV the mean permittivity fits Sellmeier's form n² = 1.9047 + 1.0541 λ²/(λ² − 0.03101), with λ in µm, and misses by 3.9e-04 as a root mean square. From it come the group index, n − λ dn/dλ, and the dispersion of the group velocity, λ³/(2πc²) d²n/dλ². The lattice's part, which turns the dispersion negative in the infrared, is left out.

| Wavelength (nm) | Index | Group index | Dispersion (fs²/mm) |
| --- | --- | --- | --- |
| 355 | 1.817 | 2.068 | 658 |
| 405 | 1.790 | 1.959 | 466 |
| 486 | 1.766 | 1.870 | 317 |
| 589 | 1.750 | 1.815 | 227 |
| 656 | 1.744 | 1.794 | 193 |
| 1064 | 1.729 | 1.746 | 103 |
| 1550 | 1.724 | 1.732 | 68 |
| 2500 | 1.722 | 1.725 | 41 |

#### Excitons

The gap is indirect, so this is the exciton between the two band edges, and not the one that light makes directly. The band structure's run gave the edges' curvatures along x, y and z, as inverse masses in units of the free electron's: 0.147, 0.063, 0.252 for holes and 0.441, 0.399, 1.186 for electrons. Their means are 0.154 and 0.675, so the reduced mass is μ = 1/(0.154 + 0.675) = 1.206. With the electronic permittivity ε = 2.96, the hydrogen model binds an exciton by 13.606 eV × μ/ε² = 1875 meV, at a radius of 0.529 Å × ε/μ = 1.3 Å. That radius is under 8 Å, the least at which the model is trusted here, so the number only says that the exciton is tightly bound.

#### Error bars

Each value was found again from the coarser mesh's spectrum, and with the gap raised by its own error bar. Its error bar is the root of the sum of the two changes' squares. That covers the sampling of the Brillouin zone alone. The last column has each value with r²SCAN+rVV10's own gap, and so shows how much it hangs on the functional. Neither covers excitons, local fields or the lattice's motion.

|  | Finer mesh | Coarser mesh | Gap raised by its error bar | ± | With no shift |
| --- | --- | --- | --- | --- | --- |
| Mean electronic permittivity after the shift | 2.958 | 2.964 | 2.958 | 0.006 | 3.230 |
| Least principal permittivity | 2.840 | 2.848 | 2.839 | 0.009 | 3.088 |
| Greatest principal permittivity | 3.118 | 3.122 | 3.117 | 0.004 | 3.423 |
| Mean index at 589 nm | 1.7497 | 1.7513 | 1.7494 | 0.0017 | 1.8481 |
| Birefringence at 589 nm without local fields | 0.0867 | 0.0852 | 0.0867 | 0.0015 | 0.1042 |
| Abbe number | 34.1 | 34.4 | 34.1 | 0.3 | 20.8 |
| Energy at which absorption first reaches 1 per µm (eV) | 5.247 | 5.244 | 5.250 | 0.004 | 4.028 |
| Absorption 0.5 eV above the least direct gap (1/µm) | 20.12 | 24.34 | 20.08 | 4.22 | 15.56 |
| Absorption 1 eV above the least direct gap (1/µm) | 22.42 | 22.63 | 22.43 | 0.22 | 17.81 |
| Reflectance at 589 nm (%) | 7.44 | 7.46 | 7.43 | 0.02 | 8.87 |

The error bar of HSE06's gaps is the 0.0043 eV between its two meshes, and covers the mesh alone.

#### Limits

The least gap is 0.17 eV under the least direct one, and absorption between the two, which needs a phonon, is left out.

The shift rests on HSE06. Another hybrid can give another gap, which the error bars don't cover.

The exciton's radius is too small for the hydrogen model, so its binding is only a rough size.

Local fields differ between the axes, so they can change the birefringence by far more than its error bar here. A self-consistent response to a field includes them, and this spectrum doesn't.



Further known sources of error: the limited number of empty bands.

## Carrier masses of K3AgSe2O6 (F3)

The bands are VASP's, in r²SCAN, with a Hubbard U where the polymorph has one.

The values are those of state F3-1, which stands for the polymorph.

### The bands

The cell, in Å, is the one relaxed in r²SCAN+rVV10, with 24 atoms. Tensors below are in its Cartesian frame, directions in square brackets are the nearest short multiples of its vectors, within 8°, and k-points are fractions of its reciprocal vectors.

```
    3.7905    -3.6251    -0.0144
    3.7905     3.6251    -0.0144
   -3.3783     0.0000    15.0022
```

The density was found in r²SCAN without spin–orbit coupling, in VASP, with plane waves to 500 eV on a 5×5×2 mesh. rVV10, which serves the forces, is left out.

VASP printed these iterations, with the energy, its change and the residuals:

```
       N       E                     dE             d eps       ncg     rms          rms(c)
DAV:   1    -0.250933207623E+03   -0.25093E+03   -0.38209E+00  5510   0.133E+01    0.180E+00
DAV:   2    -0.250928631015E+03    0.45766E-02   -0.28806E-01  7590   0.423E+00    0.135E+00
DAV:   3    -0.250926684780E+03    0.19462E-02   -0.33282E-02  7180   0.120E+00    0.818E-01
DAV:   4    -0.250926405991E+03    0.27879E-03   -0.64734E-03  7530   0.585E-01    0.254E-01
DAV:   5    -0.250926017290E+03    0.38870E-03   -0.21204E-03  7180   0.403E-01    0.156E-01
DAV:   6    -0.250926116345E+03   -0.99056E-04   -0.94695E-04  6840   0.151E-01    0.120E-01
DAV:   7    -0.250926052835E+03    0.63511E-04   -0.61898E-05  3410   0.110E-01    0.685E-02
DAV:   8    -0.250926053549E+03   -0.71483E-06   -0.24310E-04  4970   0.860E-02    0.171E-02
DAV:   9    -0.250926047128E+03    0.64216E-05   -0.26883E-05  3150   0.541E-02    0.753E-03
DAV:  10    -0.250926044826E+03    0.23018E-05   -0.10704E-05  2860   0.236E-02
   1 F= -.25092604E+03 E0= -.25092604E+03  d E =-.195724E-67
```

Transport needs the bands' slopes within a few kT of each edge, which a uniform mesh smooths over where a valley is narrow. So the levels were found on an 8×8×4 mesh, and its spacing was then halved, up to three times, wherever a band bends sharply near an edge. That gave 121 distinct k-points, 78 of them on the uniform mesh. 9 valence and 8 conduction bands come within 1.2 eV of the edges, and BoltzTraP2 fitted each by a Fourier series that reaches 111 Å in real space. The density, the levels and the fit took 382 s on 60 CPUs (Intel Xeon).

These are the levels in eV that VASP returned at those k-points, beginning with the nearest to either edge. V1 is the highest valence level and C1 the lowest conduction level.

| k | V3 | V2 | V1 | C1 | C2 | C3 |
| --- | --- | --- | --- | --- | --- | --- |
| (0.5, 0.5, 0) | 2.4977 | 2.5974 | 2.7109 | 6.8578 | 6.8632 | 6.8764 |
| (0.188, 0.188, 0.25) | 1.9592 | 2.3078 | 2.3941 | 6.5485 | 7.0580 | 7.5855 |
| (0.188, 0.188, 0.375) | 1.9745 | 2.3131 | 2.3897 | 6.5488 | 7.0847 | 7.5211 |
| (0.125, 0.125, 0.375) | 1.8098 | 2.1768 | 2.2383 | 6.5491 | 6.9539 | 7.8035 |
| (0.375, 0.5, 0) | 2.4375 | 2.5857 | 2.7012 | 6.7806 | 6.8758 | 6.9695 |
| (0.5, 0.5, 0.25) | 2.4670 | 2.6265 | 2.7004 | 6.8177 | 6.8228 | 6.9400 |
| (0.125, 0.188, 0.25) | 1.8658 | 2.2537 | 2.3349 | 6.5534 | 6.9953 | 7.7303 |
| (0.375, 0.5, 0.25) | 2.4302 | 2.5959 | 2.6985 | 6.7789 | 6.8545 | 6.9792 |
| (0.125, 0.125, 0.25) | 1.8221 | 2.1698 | 2.2441 | 6.5598 | 6.9265 | 7.8694 |
| (0.125, 0.125, 0.5) | 1.8247 | 2.1886 | 2.2281 | 6.5642 | 6.9428 | 7.7713 |
| (0.188, 0.25, 0.25) | 2.0304 | 2.3803 | 2.4766 | 6.5664 | 7.1060 | 7.4516 |
| (0.25, 0.5, 0) | 2.2406 | 2.5655 | 2.6860 | 6.7553 | 6.9485 | 7.0295 |
| (0.375, −0.375, 0) | 2.3924 | 2.5616 | 2.6852 | 6.7170 | 6.9021 | 7.1121 |
| (0.25, 0.5, 0.25) | 2.2481 | 2.5706 | 2.6831 | 6.7474 | 6.9407 | 7.0382 |
| (0.125, 0.25, 0.25) | 1.9107 | 2.3511 | 2.4443 | 6.5709 | 7.0551 | 7.5969 |
| (0.062, 0.125, 0.375) | 1.7905 | 2.1272 | 2.1833 | 6.5715 | 6.8826 | 7.9411 |
| (0.188, 0.25, 0.375) | 2.0428 | 2.3860 | 2.4721 | 6.5724 | 7.1266 | 7.3921 |
| (0.375, 0.5, −0.25) | 2.4000 | 2.6224 | 2.6799 | 6.7896 | 6.8514 | 6.9785 |
| (0.375, 0.375, 0.25) | 2.3991 | 2.5644 | 2.6798 | 6.7458 | 6.9102 | 7.0680 |
| (0.125, 0.5, 0) | 1.9570 | 2.5569 | 2.6788 | 6.7874 | 6.9777 | 7.0196 |
| (0, 0.5, 0) | 1.8512 | 2.5557 | 2.6771 | 6.8099 | 6.9776 | 7.0122 |
| (0.188, 0.188, 0.125) | 1.9492 | 2.3098 | 2.3924 | 6.5774 | 6.9813 | 7.6932 |
| (0.375, 0.375, 0) | 2.3850 | 2.5713 | 2.6727 | 6.7509 | 6.9065 | 7.0619 |
| (0.125, 0.5, 0.25) | 1.9743 | 2.5657 | 2.6720 | 6.7586 | 6.9798 | 7.0535 |
| (0.375, 0.5, 0.5) | 2.3930 | 2.6367 | 2.6716 | 6.7908 | 6.8301 | 6.9887 |
| (0.375, −0.375, 0.25) | 2.3701 | 2.5862 | 2.6710 | 6.7374 | 6.8641 | 7.1144 |
| (0.5, 0.5, 0.5) | 2.4196 | 2.6700 | 2.6700 | 6.8006 | 6.8006 | 6.9919 |
| (0.25, 0.25, 0.25) | 2.1316 | 2.4250 | 2.5270 | 6.5827 | 7.1370 | 7.3237 |
| (0.062, 0.125, 0.25) | 1.7997 | 2.1193 | 2.1902 | 6.5848 | 6.8620 | 7.9447 |
| (0.125, 0.188, 0.125) | 1.8757 | 2.2550 | 2.3341 | 6.5865 | 6.9309 | 7.8028 |
| (0, 0.5, 0.25) | 1.8457 | 2.5699 | 2.6657 | 6.7875 | 6.9814 | 7.0323 |
| (0.25, 0.5, −0.25) | 2.2167 | 2.5932 | 2.6652 | 6.8074 | 6.8775 | 7.0207 |
| (0.125, 0.5, −0.25) | 1.9658 | 2.5770 | 2.6626 | 6.8141 | 6.9446 | 7.0108 |
| (0.25, 0.5, 0.5) | 2.2318 | 2.6011 | 2.6594 | 6.7914 | 6.8828 | 7.0246 |
| (0.125, 0.25, 0.5) | 1.9297 | 2.3685 | 2.4298 | 6.5933 | 7.0427 | 7.5347 |
| (0.375, 0.375, 0.5) | 2.3737 | 2.5993 | 2.6583 | 6.7853 | 6.8648 | 7.0786 |
| (0.25, 0.25, 0.375) | 2.1411 | 2.4311 | 2.5224 | 6.5947 | 7.1461 | 7.2713 |
| (0.125, 0.125, 0.125) | 1.8354 | 2.1693 | 2.2449 | 6.5964 | 6.8721 | 7.8913 |
| (0.25, 0.25, 0.125) | 2.1155 | 2.4279 | 2.5246 | 6.5977 | 7.0486 | 7.4443 |
| (0.062, 0.062, 0.375) | 1.7981 | 2.0579 | 2.1069 | 6.5984 | 6.8116 | 8.0348 |
| (0.125, 0.5, 0.5) | 1.9768 | 2.5900 | 2.6518 | 6.7760 | 6.9663 | 7.0330 |
| (0, 0.5, 0.5) | 1.8389 | 2.5889 | 2.6495 | 6.7692 | 6.9849 | 7.0473 |
| (0.25, −0.375, 0) | 2.2193 | 2.5250 | 2.6455 | 6.6852 | 7.0313 | 7.1302 |
| (0.375, 0.375, −0.25) | 2.3379 | 2.6150 | 2.6419 | 6.7991 | 6.8511 | 7.0657 |
| (0.25, 0.375, 0.25) | 2.2310 | 2.5242 | 2.6412 | 6.6772 | 7.0593 | 7.1395 |
| (0.062, 0.062, 0.25) | 1.8036 | 2.0464 | 2.1165 | 6.6126 | 6.7981 | 7.9877 |
| (0, 0.125, 0.5) | 1.7905 | 2.1269 | 2.1544 | 6.6127 | 6.8198 | 7.9900 |
| (0, 0.25, 0.5) | 1.7861 | 2.3519 | 2.4048 | 6.6146 | 6.9689 | 7.6470 |
| (0.125, −0.125, 0) | 1.8114 | 2.1811 | 2.2420 | 6.6179 | 6.8929 | 7.7023 |
| (0.25, 0.375, 0) | 2.2072 | 2.5331 | 2.6336 | 6.7047 | 6.9630 | 7.1998 |
| (0, 0.125, 0.25) | 1.7956 | 2.1065 | 2.1721 | 6.6192 | 6.8128 | 7.9354 |
| (0.375, −0.375, 0.5) | 2.3263 | 2.6330 | 2.6330 | 6.7931 | 6.7931 | 7.1301 |
| (0.25, −0.375, 0.25) | 2.2143 | 2.5430 | 2.6322 | 6.6944 | 6.9650 | 7.1810 |
| (0, 0.25, 0.25) | 1.7889 | 2.3326 | 2.4210 | 6.6204 | 6.9494 | 7.6222 |
| (0.25, −0.375, −0.25) | 2.1942 | 2.5442 | 2.6319 | 6.7361 | 6.9077 | 7.1608 |
| (0.25, 0.312, 0.25) | 2.1963 | 2.4774 | 2.5878 | 6.6215 | 7.1206 | 7.2298 |
| (0.25, −0.25, 0) | 2.1146 | 2.4325 | 2.5307 | 6.6263 | 7.1275 | 7.2319 |
| (0.125, −0.25, 0) | 1.8991 | 2.3584 | 2.4418 | 6.6284 | 7.0116 | 7.4500 |
| (0.312, 0.312, 0.25) | 2.2848 | 2.5091 | 2.6234 | 6.6546 | 7.0545 | 7.1996 |
| (0.25, 0.375, 0.5) | 2.2278 | 2.5495 | 2.6226 | 6.7259 | 6.9712 | 7.1460 |
| (0.25, 0.312, 0.125) | 2.1834 | 2.4794 | 2.5859 | 6.6300 | 7.0453 | 7.3250 |
| (0.312, 0.312, 0.125) | 2.2749 | 2.5108 | 2.6215 | 6.6571 | 7.0146 | 7.2782 |
| (0.125, −0.375, 0) | 1.9503 | 2.5055 | 2.6211 | 6.7082 | 7.0611 | 7.1359 |
| (0.25, 0.25, 0.5) | 2.1433 | 2.4449 | 2.5116 | 6.6320 | 7.0311 | 7.3364 |
| (0.125, 0.375, 0.25) | 1.9568 | 2.5069 | 2.6194 | 6.6743 | 7.0798 | 7.2033 |
| (0.125, 0.375, 0) | 1.9508 | 2.5106 | 2.6162 | 6.7216 | 6.9838 | 7.1977 |
| (0.125, −0.25, 0.25) | 1.9017 | 2.3802 | 2.4234 | 6.6367 | 6.9685 | 7.5348 |
| (0.125, −0.375, −0.25) | 1.9340 | 2.5152 | 2.6138 | 6.7432 | 6.9557 | 7.1689 |
| (0, 0.375, 0) | 1.8327 | 2.5030 | 2.6131 | 6.7331 | 7.0082 | 7.1651 |
| (0.25, 0.25, 0) | 2.0996 | 2.4392 | 2.5157 | 6.6403 | 6.9520 | 7.5398 |
| (0, 0.375, 0.25) | 1.8335 | 2.5056 | 2.6114 | 6.7094 | 7.0256 | 7.1823 |
| (0.062, −0.188, 0.5) | 1.7821 | 2.2504 | 2.2838 | 6.6422 | 6.8404 | 7.8680 |
| (0.062, −0.188, −0.375) | 1.7745 | 2.2389 | 2.2941 | 6.6430 | 6.8377 | 7.8398 |
| (0, 0.125, −0.25) | 1.8014 | 2.1261 | 2.1555 | 6.6434 | 6.8064 | 7.8845 |
| (0.25, −0.375, 0.5) | 2.1856 | 2.5721 | 2.6085 | 6.7638 | 6.8504 | 7.1781 |
| (0.125, −0.125, 0.25) | 1.8004 | 2.1912 | 2.2340 | 6.6440 | 6.8310 | 7.7978 |
| (0.25, 0.375, −0.25) | 2.2064 | 2.5650 | 2.6083 | 6.7938 | 6.8545 | 7.1900 |
| (0, 0.25, −0.25) | 1.7857 | 2.3623 | 2.3951 | 6.6450 | 6.9410 | 7.5962 |
| (0.125, −0.375, 0.25) | 1.9615 | 2.5249 | 2.6053 | 6.6942 | 7.0408 | 7.1777 |
| (0.125, 0.25, 0) | 1.9194 | 2.3611 | 2.4362 | 6.6475 | 6.9077 | 7.6401 |
| (0.125, 0.375, 0.5) | 1.9683 | 2.5292 | 2.6012 | 6.6962 | 7.0692 | 7.1895 |
| (0, 0.125, 0) | 1.8043 | 2.1062 | 2.1727 | 6.6525 | 6.7967 | 7.8659 |
| (0, 0.25, 0) | 1.7857 | 2.3382 | 2.4162 | 6.6530 | 6.9195 | 7.5790 |
| (0.125, 0.125, 0) | 1.8439 | 2.1750 | 2.2403 | 6.6560 | 6.8028 | 7.8794 |
| (0.062, −0.125, −0.375) | 1.7887 | 2.1392 | 2.1784 | 6.6562 | 6.7719 | 7.9576 |
| (0.125, 0.375, −0.25) | 1.9657 | 2.5351 | 2.5958 | 6.7566 | 6.9527 | 7.1897 |
| (0, 0.375, −0.25) | 1.8251 | 2.5249 | 2.5950 | 6.7187 | 7.0369 | 7.1668 |
| (0.125, −0.375, 0.5) | 1.9536 | 2.5395 | 2.5932 | 6.7240 | 6.9619 | 7.1848 |
| (0.125, 0.125, −0.25) | 1.8446 | 2.1999 | 2.2182 | 6.6598 | 6.8164 | 7.8471 |
| (0, 0.375, 0.5) | 1.8261 | 2.5287 | 2.5920 | 6.6976 | 7.0500 | 7.1850 |
| (0.062, −0.125, 0.5) | 1.7863 | 2.1507 | 2.1678 | 6.6609 | 6.7651 | 7.9947 |
| (0.312, 0.312, −0.375) | 2.2671 | 2.5566 | 2.5869 | 6.7610 | 6.8677 | 7.2149 |
| (0.25, −0.25, 0.25) | 2.0991 | 2.4491 | 2.5181 | 6.6656 | 6.9563 | 7.3971 |
| (0.125, −0.25, −0.25) | 1.8755 | 2.3609 | 2.4405 | 6.6679 | 6.9042 | 7.5437 |
| (0.312, 0.312, −0.25) | 2.2521 | 2.5649 | 2.5782 | 6.7896 | 6.8227 | 7.2385 |
| (0.125, −0.125, 0.375) | 1.7889 | 2.2017 | 2.2248 | 6.6768 | 6.7756 | 7.8866 |
| (0.125, −0.188, −0.375) | 1.8179 | 2.2784 | 2.3214 | 6.6830 | 6.8075 | 7.7834 |
| (0.125, −0.25, 0.5) | 1.8836 | 2.3844 | 2.4202 | 6.6841 | 6.8641 | 7.6198 |
| (0.25, −0.312, −0.375) | 2.1402 | 2.5162 | 2.5661 | 6.7433 | 6.8505 | 7.3323 |
| (0, 0, 0.5) | 1.8020 | 2.0313 | 2.0313 | 6.6892 | 6.6892 | 8.0834 |
| (0.125, 0.25, −0.25) | 1.9336 | 2.3864 | 2.4138 | 6.6911 | 6.8698 | 7.6194 |
| (0.25, 0.25, −0.375) | 2.1395 | 2.4633 | 2.4955 | 6.6912 | 6.9097 | 7.4055 |
| (0, 0, 0.25) | 1.8066 | 1.9979 | 2.0620 | 6.6915 | 6.7035 | 8.0005 |
| (0.125, −0.188, 0.5) | 1.8241 | 2.2906 | 2.3101 | 6.6937 | 6.7917 | 7.8391 |
| (0.25, 0.312, −0.375) | 2.1929 | 2.5180 | 2.5554 | 6.7288 | 6.8976 | 7.2931 |
| (0, 0, 0) | 1.8081 | 1.9830 | 2.0740 | 6.6977 | 6.7145 | 7.9573 |
| (0.25, −0.312, 0.5) | 2.1371 | 2.5316 | 2.5522 | 6.7615 | 6.8230 | 7.3469 |
| (0.25, 0.312, −0.25) | 2.1813 | 2.5247 | 2.5488 | 6.7788 | 6.8224 | 7.3311 |
| (0.188, 0.188, −0.25) | 1.9867 | 2.3495 | 2.3572 | 6.7039 | 6.8192 | 7.6922 |
| (0.188, −0.312, −0.375) | 2.0176 | 2.4823 | 2.5442 | 6.7360 | 6.8665 | 7.3586 |
| (0.25, 0.25, −0.125) | 2.1166 | 2.4564 | 2.5013 | 6.7087 | 6.8565 | 7.5101 |
| (0.188, 0.25, −0.125) | 2.0343 | 2.4077 | 2.4539 | 6.7100 | 6.8368 | 7.6171 |
| (0.25, −0.25, 0.375) | 2.0819 | 2.4664 | 2.5036 | 6.7139 | 6.8619 | 7.4786 |
| (0.188, −0.25, −0.375) | 1.9757 | 2.4114 | 2.4595 | 6.7148 | 6.8414 | 7.5536 |
| (0.188, 0.188, −0.125) | 1.9791 | 2.3329 | 2.3730 | 6.7171 | 6.7919 | 7.7466 |
| (0.188, −0.312, 0.5) | 2.0350 | 2.4957 | 2.5323 | 6.7275 | 6.8714 | 7.3709 |
| (0.125, −0.125, 0.5) | 1.7776 | 2.2136 | 2.2136 | 6.7218 | 6.7218 | 7.9594 |
| (0.188, 0.25, −0.25) | 2.0445 | 2.4220 | 2.4407 | 6.7282 | 6.8278 | 7.5678 |
| (0.188, −0.25, 0.5) | 1.9790 | 2.4258 | 2.4463 | 6.7310 | 6.8164 | 7.5896 |
| (0.25, −0.25, 0.5) | 2.0615 | 2.4855 | 2.4855 | 6.7800 | 6.7800 | 7.5367 |
| (0.25, 0.25, −0.25) | 2.1303 | 2.4762 | 2.4830 | 6.7677 | 6.8000 | 7.4645 |

BoltzTraP2 returned 2.7109 eV for the valence band's top and 6.5416 eV for the conduction band's bottom. Their difference is a gap of 3.831 eV, against 3.835 eV in the run that relaxed the cell, which had rVV10 and other settings. A semilocal gap is too narrow, and a hybrid functional widens it by mixing in exact exchange. In separate runs in our DFT code, the dielectric-dependent hybrid of r²SCAN made this state's gap 2.992 eV wider than r²SCAN did, so for transport the two sides were moved that much further apart. That matters only for carriers that heat excites across it, and leaves the masses as they are.

A series can swing between its points, so 40 further k-points beside the edges were calculated and kept out of the fit:

| k | V1 calculated | V1 fitted | C1 calculated | C1 fitted |
| --- | --- | --- | --- | --- |
| (0.134, 0.121, 0.261) | 2.2507 | 2.2507 | 6.5567 | 6.5569 |
| (0.131, 0.145, 0.222) | 2.2765 | 2.2763 | 6.5597 | 6.5594 |
| (0.101, 0.137, 0.321) | 2.2332 | 2.2332 | 6.5549 | 6.5553 |
| (0.081, 0.176, 0.193) | 2.2888 | 2.2885 | 6.5801 | 6.5800 |
| (0.134, 0.121, −0.489) | 2.2341 | 2.2340 | 6.5664 | 6.5668 |
| (0.131, 0.145, 0.472) | 2.2633 | 2.2624 | 6.5567 | 6.5564 |
| (0.101, 0.137, −0.429) | 2.2124 | 2.2146 | 6.5847 | 6.5879 |
| (0.081, 0.176, 0.443) | 2.2784 | 2.2768 | 6.5623 | 6.5621 |
| (0.134, 0.246, 0.261) | 2.4415 | 2.4415 | 6.5664 | 6.5662 |
| (0.131, 0.27, 0.222) | 2.4803 | 2.4805 | 6.5838 | 6.5843 |
| (0.101, 0.262, 0.321) | 2.4560 | 2.4561 | 6.5786 | 6.5779 |
| (0.081, 0.301, 0.193) | 2.5212 | 2.5214 | 6.6242 | 6.6264 |
| (0.134, 0.246, −0.489) | 2.4262 | 2.4258 | 6.5952 | 6.5964 |
| (0.131, 0.27, 0.472) | 2.4678 | 2.4681 | 6.5984 | 6.5970 |
| (0.101, 0.262, −0.429) | 2.4365 | 2.4369 | 6.6201 | 6.6222 |
| (0.081, 0.301, 0.443) | 2.5092 | 2.5093 | 6.6183 | 6.6166 |
| (0.259, 0.246, 0.261) | 2.5321 | 2.5321 | 6.5853 | 6.5853 |
| (0.256, 0.27, 0.222) | 2.5509 | 2.5510 | 6.5958 | 6.5957 |
| (0.226, 0.262, 0.321) | 2.5177 | 2.5176 | 6.5827 | 6.5827 |
| (0.206, 0.301, 0.193) | 2.5546 | 2.5546 | 6.6046 | 6.6045 |
| (0.259, 0.496, 0.011) | 2.6870 | 2.6872 | 6.7539 | 6.7528 |
| (0.256, −0.48, −0.028) | 2.6853 | 2.6850 | 6.7524 | 6.7547 |
| (0.226, −0.488, 0.071) | 2.6855 | 2.6861 | 6.7476 | 6.7481 |
| (0.206, −0.449, −0.057) | 2.6744 | 2.6739 | 6.7513 | 6.7567 |
| (0.384, 0.496, 0.011) | 2.7025 | 2.7027 | 6.7866 | 6.7870 |
| (0.381, −0.48, −0.028) | 2.7016 | 2.7016 | 6.7774 | 6.7795 |
| (0.351, −0.488, 0.071) | 2.7002 | 2.7010 | 6.7627 | 6.7624 |
| (0.331, −0.449, −0.057) | 2.6909 | 2.6909 | 6.7442 | 6.7448 |
| (0.384, 0.496, 0.261) | 2.6988 | 2.6985 | 6.7840 | 6.7838 |
| (0.381, −0.48, 0.222) | 2.6995 | 2.6997 | 6.7747 | 6.7771 |
| (0.351, −0.488, 0.321) | 2.6893 | 2.6876 | 6.7705 | 6.7711 |
| (0.331, −0.449, 0.193) | 2.6899 | 2.6903 | 6.7408 | 6.7419 |
| (−0.491, 0.496, 0.011) | 2.7108 | 2.7109 | 6.8565 | 6.8566 |
| (−0.494, −0.48, −0.028) | 2.7107 | 2.7109 | 6.8536 | 6.8538 |
| (0.476, −0.488, 0.071) | 2.7101 | 2.7106 | 6.8432 | 6.8465 |
| (0.456, −0.449, −0.057) | 2.7083 | 2.7091 | 6.8086 | 6.8168 |
| (−0.491, 0.496, 0.261) | 2.6989 | 2.6985 | 6.8151 | 6.8148 |
| (−0.494, −0.48, 0.222) | 2.7000 | 2.7007 | 6.8181 | 6.8201 |
| (0.476, −0.488, 0.321) | 2.6944 | 2.6909 | 6.8075 | 6.8042 |
| (0.456, −0.449, 0.193) | 2.7014 | 2.7013 | 6.8021 | 6.8045 |

Over all the bands, weighted by how near each level is to its edge, the root mean square miss is 1.5 meV. The series overshoots the calculated edges by 7 meV at most.

### Valleys and band edges

A valley is a minimum of a band's distance from the gap. Minima with a barrier of under 15 meV between them count as one valley, which is placed at a point of symmetry if it holds one, and its depth is that of its lowest point. These lie within 0.3 eV of their edge. Copies are those that symmetry makes, less any that are joined in that way, and more copies or bands hold more carriers at the same energy.

| Carriers | k | Depth (eV) | Copies | Bands |
| --- | --- | --- | --- | --- |
| holes | (0.5, 0.5, 0) | 0.000 | 1 | 1 |
| holes | (0.5, 0.5, 0.5) | 0.041 | 1 | 1 |
| holes | (0.5, 0.5, 0) | 0.213 | 1 | 1 |
| holes | (0.5, 0.5, 0.5) | 0.291 | 1 | 1 |
| electrons | (−0.167, −0.167, −0.333) | 0.000 | 2 | 1 |
| electrons | (0.167, −0.167, 0) | 0.069 | 2 | 1 |
| electrons | (0, 0, 0.5) | 0.148 | 1 | 1 |

The highest valence band is 0.68 eV wide among the calculated points, and the lowest conduction band 0.31 eV.

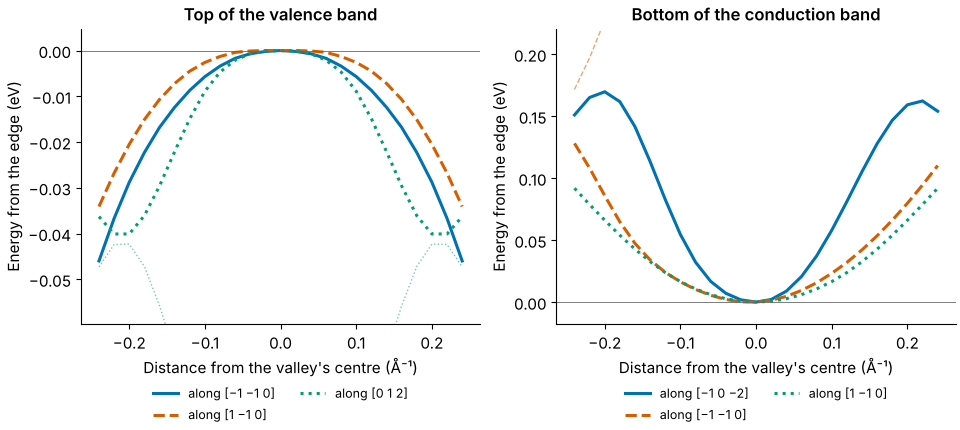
The interpolated bands of K3AgSe2O6 (F3) near each edge, in r²SCAN, along the three principal axes of that side's conductivity. Thick lines are the band at the edge, and thin ones any of the next three that come into view. The two panels have their own scales.

The band at the holes' edge, in eV from that edge, through k = (0.5, 0.5, 0):

| Distance (Å⁻¹) | Along [−1 −1 0] | Along [1 −1 0] | Along [0 1 2] |
| --- | --- | --- | --- |
| −0.24 | −0.0460 | −0.0341 | −0.0363 |
| −0.22 | −0.0367 | −0.0268 | −0.0401 |
| −0.20 | −0.0288 | −0.0205 | −0.0401 |
| −0.18 | −0.0223 | −0.0151 | −0.0361 |
| −0.16 | −0.0168 | −0.0107 | −0.0296 |
| −0.14 | −0.0124 | −0.0072 | −0.0221 |
| −0.12 | −0.0087 | −0.0045 | −0.0149 |
| −0.10 | −0.0057 | −0.0026 | −0.0089 |
| −0.08 | −0.0034 | −0.0013 | −0.0047 |
| −0.06 | −0.0017 | −0.0004 | −0.0021 |
| −0.04 | −0.0007 | −0.0001 | −0.0007 |
| −0.02 | −0.0002 | 0.0000 | −0.0001 |
| 0.00 | 0.0000 | 0.0000 | 0.0000 |
| 0.02 | −0.0002 | 0.0000 | −0.0001 |
| 0.04 | −0.0007 | −0.0001 | −0.0007 |
| 0.06 | −0.0017 | −0.0004 | −0.0021 |
| 0.08 | −0.0034 | −0.0013 | −0.0047 |
| 0.10 | −0.0057 | −0.0026 | −0.0089 |
| 0.12 | −0.0087 | −0.0045 | −0.0149 |
| 0.14 | −0.0124 | −0.0072 | −0.0221 |
| 0.16 | −0.0168 | −0.0107 | −0.0296 |
| 0.18 | −0.0223 | −0.0151 | −0.0361 |
| 0.20 | −0.0288 | −0.0205 | −0.0401 |
| 0.22 | −0.0367 | −0.0268 | −0.0401 |
| 0.24 | −0.0460 | −0.0341 | −0.0363 |

Its rise is its mean move away from the gap at ±0.04 Å⁻¹, and a parabola has m/mₑ = 3.81 eV Å² × k² over that rise. These masses are the fitted series' at this one point, and the next section's average over all the warm carriers. A rise that is smaller than the fit's miss of 1.5 meV gives only a rough one.

| Along | Rise (meV) | Mass (mₑ) |
| --- | --- | --- |
| [−1 −1 0] | 0.70 | 8.7 |
| [1 −1 0] | 0.10 | flat |
| [0 1 2] | 0.70 | 8.7 |

The band at the electrons' edge, in eV from that edge, through k = (−0.167, −0.167, −0.333):

| Distance (Å⁻¹) | Along [−1 0 −2] | Along [−1 −1 0] | Along [1 −1 0] |
| --- | --- | --- | --- |
| −0.24 | 0.1510 | 0.1281 | 0.0919 |
| −0.22 | 0.1651 | 0.1081 | 0.0788 |
| −0.20 | 0.1697 | 0.0859 | 0.0661 |
| −0.18 | 0.1617 | 0.0648 | 0.0540 |
| −0.16 | 0.1415 | 0.0474 | 0.0428 |
| −0.14 | 0.1134 | 0.0341 | 0.0327 |
| −0.12 | 0.0828 | 0.0241 | 0.0239 |
| −0.10 | 0.0546 | 0.0164 | 0.0166 |
| −0.08 | 0.0323 | 0.0103 | 0.0107 |
| −0.06 | 0.0168 | 0.0056 | 0.0061 |
| −0.04 | 0.0072 | 0.0022 | 0.0028 |
| −0.02 | 0.0019 | 0.0003 | 0.0008 |
| 0.00 | 0.0001 | 0.0001 | 0.0001 |
| 0.02 | 0.0022 | 0.0016 | 0.0008 |
| 0.04 | 0.0089 | 0.0047 | 0.0028 |
| 0.06 | 0.0207 | 0.0095 | 0.0061 |
| 0.08 | 0.0373 | 0.0157 | 0.0107 |
| 0.10 | 0.0580 | 0.0233 | 0.0166 |
| 0.12 | 0.0812 | 0.0321 | 0.0239 |
| 0.14 | 0.1053 | 0.0422 | 0.0327 |
| 0.16 | 0.1279 | 0.0536 | 0.0428 |
| 0.18 | 0.1467 | 0.0661 | 0.0540 |
| 0.20 | 0.1592 | 0.0798 | 0.0661 |
| 0.22 | 0.1623 | 0.0945 | 0.0788 |
| 0.24 | 0.1540 | 0.1102 | 0.0919 |

Its rises and masses are found in the same way.

| Along | Rise (meV) | Mass (mₑ) |
| --- | --- | --- |
| [−1 0 −2] | 7.95 | 0.77 |
| [−1 −1 0] | 3.35 | 1.8 |
| [1 −1 0] | 2.70 | 2.3 |

### Effective masses

The mass that counts for conduction averages over every valley and band that the carriers occupy. With one time τ between collisions, σ = ne²τ/m, so the calculated σ/τ and n give the tensor 1/m without any knowledge of τ.

For holes at 300 K, BoltzTraP2 returned these densities and conductivities, with σ/τ in 10¹⁶ S/(m s):

| Fermi level into the band (eV) | Holes per cm³ | xx | xy | xz | yy | yz | zz |
| --- | --- | --- | --- | --- | --- | --- | --- |
| −0.270 | 1.39×10¹⁶ | 0.0083 | 0.0000 | 0.0001 | 0.0077 | 0.0000 | 0.0068 |
| −0.250 | 3.00×10¹⁶ | 0.0180 | 0.0000 | 0.0002 | 0.0167 | 0.0000 | 0.0147 |
| −0.230 | 6.51×10¹⁶ | 0.0391 | 0.0000 | 0.0005 | 0.0363 | 0.0000 | 0.0319 |
| −0.210 | 1.41×10¹⁷ | 0.0848 | 0.0000 | 0.0011 | 0.0787 | 0.0000 | 0.0691 |
| −0.190 | 3.06×10¹⁷ | 0.1839 | 0.0000 | 0.0024 | 0.1707 | 0.0000 | 0.1498 |
| −0.170 | 6.63×10¹⁷ | 0.3986 | 0.0000 | 0.0052 | 0.3700 | 0.0000 | 0.3247 |
| −0.150 | 1.44×10¹⁸ | 0.8636 | 0.0000 | 0.0112 | 0.8016 | 0.0000 | 0.7031 |
| −0.130 | 3.11×10¹⁸ | 1.8700 | 0.0000 | 0.0240 | 1.7358 | 0.0000 | 1.5212 |
| −0.110 | 6.72×10¹⁸ | 4.0444 | 0.0000 | 0.0510 | 3.7544 | 0.0000 | 3.2839 |
| −0.090 | 1.45×10¹⁹ | 8.7239 | 0.0000 | 0.1061 | 8.0996 | 0.0000 | 7.0555 |
| −0.070 | 3.10×10¹⁹ | 18.7136 | 0.0000 | 0.2102 | 17.3799 | 0.0000 | 15.0085 |
| −0.050 | 6.56×10¹⁹ | 39.6868 | 0.0000 | 0.3719 | 36.8813 | 0.0000 | 31.2797 |

Between those rows, the 1.0×10¹⁷ holes per cm³ of a net doping of 10¹⁷ have this σ/τ, in the same unit:

```
    0.060093     0.000000     0.000782
    0.000000     0.055776     0.000000
    0.000782     0.000000     0.048987
```

Dividing by ne²/mₑ = 0.2818, also in that unit, gives 1/m in 1/mₑ:

```
    0.21325     0.00000     0.00277
    0.00000     0.19793     0.00000
    0.00277     0.00000     0.17384
```

Its principal masses are 4.7 along [1 1 0], 5.1 along [−1 1 0] and 5.8 along [0 1 2]. The conductivity mass of grains side by side is their harmonic mean, 5.13 mₑ. The Fermi level lies 0.219 eV from the edge, inside the gap, where one parabolic band of free electrons would hold 5.27×10¹⁵ per cm³. The density-of-states mass is therefore (1.00×10¹⁷/5.27×10¹⁵)^(2/3) = 7.11 mₑ.

With four different tenths of the k-points left out of the fit, though never the two at the edges, the conductivity mass is 5.157, 5.280, 5.162 and 5.192. Its largest change, 0.15 mₑ, is taken as the error from the sampling.

For electrons at 300 K, BoltzTraP2 returned these densities and conductivities, with σ/τ in 10¹⁶ S/(m s):

| Fermi level into the band (eV) | Electrons per cm³ | xx | xy | xz | yy | yz | zz |
| --- | --- | --- | --- | --- | --- | --- | --- |
| −0.240 | 1.10×10¹⁶ | 0.0136 | 0.0000 | −0.0006 | 0.0102 | 0.0000 | 0.0299 |
| −0.220 | 2.37×10¹⁶ | 0.0295 | 0.0000 | −0.0012 | 0.0221 | 0.0000 | 0.0649 |
| −0.200 | 5.15×10¹⁶ | 0.0639 | 0.0000 | −0.0027 | 0.0478 | 0.0000 | 0.1406 |
| −0.180 | 1.12×10¹⁷ | 0.1386 | 0.0000 | −0.0057 | 0.1037 | 0.0000 | 0.3047 |
| −0.160 | 2.42×10¹⁷ | 0.3004 | 0.0000 | −0.0124 | 0.2247 | 0.0000 | 0.6603 |
| −0.140 | 5.24×10¹⁷ | 0.6505 | 0.0000 | −0.0270 | 0.4866 | 0.0000 | 1.4300 |
| −0.120 | 1.13×10¹⁸ | 1.4077 | 0.0000 | −0.0583 | 1.0528 | 0.0000 | 3.0938 |
| −0.100 | 2.45×10¹⁸ | 3.0399 | 0.0000 | −0.1259 | 2.2733 | 0.0000 | 6.6782 |
| −0.080 | 5.27×10¹⁸ | 6.5365 | 0.0000 | −0.2703 | 4.8868 | 0.0000 | 14.3463 |
| −0.060 | 1.13×10¹⁹ | 13.9299 | 0.0000 | −0.5746 | 10.4082 | 0.0000 | 30.5125 |
| −0.040 | 2.37×10¹⁹ | 29.1602 | 0.0000 | −1.1951 | 21.7631 | 0.0000 | 63.6094 |
| −0.020 | 4.85×10¹⁹ | 59.0614 | 0.0000 | −2.3788 | 43.9869 | 0.0000 | 127.7680 |
| 0.000 | 9.49×10¹⁹ | 113.3860 | 0.0000 | −4.3602 | 84.1718 | 0.0000 | 241.4900 |

Between those rows, the 1.0×10¹⁷ electrons per cm³ of a net doping of 10¹⁷ have this σ/τ, in the same unit:

```
    0.1242     0.0000    -0.0051
    0.0000     0.0929     0.0000
   -0.0051     0.0000     0.2731
```

Dividing by ne²/mₑ = 0.2818, also in that unit, gives 1/m in 1/mₑ:

```
    0.441     0.000    -0.018
    0.000     0.330     0.000
   -0.018     0.000     0.969
```

Its principal masses are 1.0 along [0 1 2], 2.3 along [1 1 0] and 3.0 along [−1 1 0]. The conductivity mass of grains side by side is their harmonic mean, 1.72 mₑ. The Fermi level lies 0.183 eV from the edge, inside the gap, where one parabolic band of free electrons would hold 2.13×10¹⁶ per cm³. The density-of-states mass is therefore (1.00×10¹⁷/2.13×10¹⁶)^(2/3) = 2.81 mₑ.

With four different tenths of the k-points left out of the fit, though never the two at the edges, the conductivity mass is 1.672, 1.724, 1.725 and 1.724. Its largest change, 0.052 mₑ, is taken as the error from the sampling. BoltzTraP2's four fits and sums, for both carriers, took 16 s on 4 CPUs (Intel Xeon @ 2.80GHz).

Hotter carriers reach further from the edge, where a band is no longer a parabola and other valleys begin:

| Carriers | T (K) | Lightest | Middle | Heaviest | Conductivity mass | Density-of-states mass |
| --- | --- | --- | --- | --- | --- | --- |
| holes | 300 | 4.69 | 5.05 | 5.76 | 5.13 | 7.11 |
| holes | 600 | 4.48 | 4.79 | 9.82 | 5.62 | 6.59 |
| holes | 900 | 4.53 | 4.83 | 13.9 | 6.00 | 5.99 |
| electrons | 300 | 1.03 | 2.27 | 3.03 | 1.72 | 2.81 |
| electrons | 600 | 1.79 | 3.30 | 4.44 | 2.76 | 3.39 |
| electrons | 900 | 2.54 | 4.28 | 5.79 | 3.75 | 3.60 |

### The undoped crystal

A band holds carriers as N = 2(m kT/2πħ²)^(3/2) levels at its edge would, with m the density-of-states mass above. Heat then excites nᵢ = √(N_c N_v) exp(−E_g/2kT) of each kind. The gap is 3.831 + 2.992 = 6.823 eV, with the correction from the dielectric-dependent hybrid of r²SCAN, and is kept at its value for atoms at rest. Hybrids differ in how much exact exchange they mix in, and so in the gap. In the calculation of this polymorph's optics, HSE06 widens it by 5.042 − 3.817 = 1.225 eV. That would multiply nᵢ at 300 K by exp((2.992 − 1.225) eV/2kT), which is about 7.0×10¹⁴, and shows how uncertain nᵢ is.

| T (K) | N_c (per cm³) | N_v (per cm³) | E_g/2kT | nᵢ (per cm³) | Fermi level above the valence top (eV) |
| --- | --- | --- | --- | --- | --- |
| 300 | 1.18×10²⁰ | 4.76×10²⁰ | 131.96 | 1.17×10⁻³⁷ | 3.429 |
| 600 | 4.43×10²⁰ | 1.20×10²¹ | 65.98 | 1.62×10⁻⁸ | 3.437 |
| 900 | 8.91×10²⁰ | 1.91×10²¹ | 43.99 | 103 | 3.441 |

### The Hall effect

With one kind of carrier alone, a Hall measurement gives n/r in place of the carriers' density n. With one time between collisions, the factor r is 1 for a single parabolic band, and departs from it where bands are warped or where light and heavy carriers conduct together. The sums were taken on a mesh of 99×99×33. For each carrier, S is the sum of v²(−∂f/∂E) along an axis, in 1/mₑ, and A is that of the slopes times the band's curvature in the plane of two axes, in 1/mₑ². For a field along axis 3, r₃ = A₁₂/(S₁S₂), and likewise for the others. None is given where the carriers would have to move along an axis with a mass over 3, since they would hop. A time that changes with energy would raise r. The fit and these sums took 8 s on 16 CPUs (AMD EPYC).

For electrons, axes 1, 2 and 3 lie along [−1 0 −2], [−1 −1 0] and [1 −1 0].

| T (K) | Per cm³ | S₁ | S₂ | S₃ | A₂₃ | A₁₃ | A₁₂ | r₃ |
| --- | --- | --- | --- | --- | --- | --- | --- | --- |
| 300 | 10¹⁷ | 0.9701 | 0.4402 | 0.3297 | 0.1351 | 0.3249 | 0.4244 | 0.99 |
| 300 | 10¹⁹ | 0.9629 | 0.4384 | 0.3280 | 0.1336 | 0.3208 | 0.4191 | 0.99 |
| 300 | 10²⁰ | 0.8997 | 0.4224 | 0.3138 | 0.1210 | 0.2850 | 0.3735 | 0.98 |
| 600 | 10¹⁷ | 0.5588 | 0.3036 | 0.2254 | 0.06992 | 0.1426 | 0.1799 | 1.06 |
| 600 | 10¹⁹ | 0.5563 | 0.3027 | 0.2248 | 0.06953 | 0.1415 | 0.1785 | 1.06 |
| 600 | 10²⁰ | 0.5351 | 0.2956 | 0.2193 | 0.06622 | 0.1323 | 0.1660 | 1.05 |
| 900 | 10¹⁷ | 0.3929 | 0.2343 | 0.1731 | 0.04649 | 0.08228 | 0.09879 | 1.07 |
| 900 | 10¹⁹ | 0.3918 | 0.2339 | 0.1728 | 0.04634 | 0.08188 | 0.09825 | 1.07 |
| 900 | 10²⁰ | 0.3826 | 0.2302 | 0.1700 | 0.04502 | 0.07837 | 0.09354 | 1.06 |

### Limits

A mass's error bar is its largest change when a tenth of the k-points is left out of the fit. That covers the sampling alone, and not the functional or the model. Along [−1 1 0] the electrons' mass is over 3, so their motion that way would be by hopping, and band transport's values along it aren't to be believed. Two of the holes' bands meet within 0.1 eV of the edge. The series rounds such a crossing, which can move the mass by more than its error bar. Spin–orbit coupling is left out of F3-1, though heavy elements make up much of a band edge in the run that relaxed the cell, so that side's mass is uncertain. No Boltzmann mobility is given for holes. The holes' conductivity mass is over 3 electron masses, so they would go only about an atomic spacing between collisions, and band transport doesn't describe them. No Boltzmann mobility is given for electrons. It would need the static permittivity and the elastic constants of this cell from DFT. Whether the crystal can be doped is a question for its defects.

## Thermoelectric transport in K3AgSe2O6 (F3)

The bands are VASP's, in r²SCAN, with a Hubbard U where the polymorph has one.

The values are those of state F3-1, which stands for the polymorph. The bands, and any rates of scattering, are those of the calculation of the carriers.

### From the bands alone

The Seebeck coefficient S is the mean entropy that a carrier takes with it, over its charge. It depends on how the time between collisions changes with energy, and not on its size, so with few carriers, all of one kind, the bands nearly settle it. Rigid bands are filled to each doping. Two simple models show how much it hangs on the scattering: one time for all carriers, and a rate in proportion to the density of states, as sound waves give. σ/τ is the conductivity for each second of that one time. A mean S is tr(σS)/tr σ, in which each direction counts by its conductivity, so off-diagonal terms can put it outside the three entries shown. The second model's rate can turn the sign of S, which is that model's doing and no prediction. Where heat excites about as many carriers as the doping gives, electrons and holes cancel in S, which then hangs on the gap and on the ratio of their times.

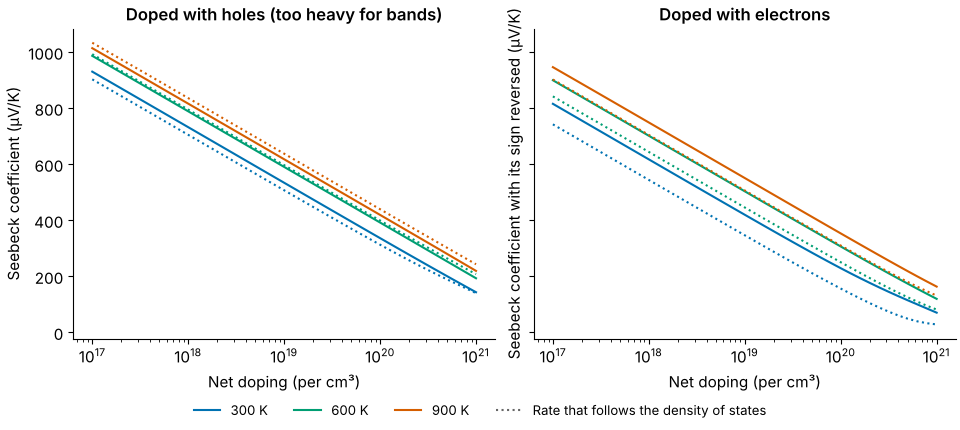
The Seebeck coefficient of K3AgSe2O6 (F3) from its bands alone, for grains side by side. Solid lines give every carrier the same time between collisions, and dotted ones a rate of scattering in proportion to the density of states. Where the carriers are too heavy for bands, the values are only formal.

With holes, which are too heavy for band transport, so that these are formal values, BoltzTraP2's sums give the following, with S in μV/K:

| T (K) | Net doping per cm³ | Fermi level into the band (eV) | S xx | S yy | S zz | Mean S | Mean S in the second model | σ/τ (S/(m s)) |
| --- | --- | --- | --- | --- | --- | --- | --- | --- |
| 300 | 10¹⁷ | −0.219 | +952 | +954 | +878 | +931 | +903 | 5.50×10¹⁴ |
| 300 | 3×10¹⁷ | −0.191 | +858 | +859 | +784 | +836 | +809 | 1.65×10¹⁵ |
| 300 | 10¹⁸ | −0.159 | +754 | +756 | +680 | +732 | +705 | 5.50×10¹⁵ |
| 300 | 3×10¹⁸ | −0.131 | +659 | +661 | +585 | +638 | +611 | 1.65×10¹⁶ |
| 300 | 10¹⁹ | −0.100 | +556 | +557 | +482 | +534 | +507 | 5.50×10¹⁶ |
| 300 | 3×10¹⁹ | −0.071 | +461 | +463 | +387 | +440 | +414 | 1.65×10¹⁷ |
| 300 | 10²⁰ | −0.038 | +357 | +359 | +284 | +337 | +313 | 5.47×10¹⁷ |
| 300 | 3×10²⁰ | −0.006 | +262 | +263 | +191 | +243 | +227 | 1.63×10¹⁸ |
| 300 | 10²¹ | +0.038 | +157 | +158 | +93 | +144 | +140 | 5.25×10¹⁸ |
| 600 | 10¹⁷ | −0.486 | +1000 | +1001 | +930 | +987 | +993 | 5.01×10¹⁴ |
| 600 | 3×10¹⁷ | −0.429 | +906 | +906 | +835 | +893 | +899 | 1.50×10¹⁵ |
| 600 | 10¹⁸ | −0.367 | +802 | +803 | +731 | +789 | +795 | 5.02×10¹⁵ |
| 600 | 3×10¹⁸ | −0.310 | +708 | +708 | +636 | +694 | +701 | 1.50×10¹⁶ |
| 600 | 10¹⁹ | −0.247 | +604 | +604 | +533 | +591 | +597 | 5.01×10¹⁶ |
| 600 | 3×10¹⁹ | −0.190 | +509 | +510 | +438 | +496 | +503 | 1.50×10¹⁷ |
| 600 | 10²⁰ | −0.127 | +405 | +406 | +334 | +392 | +399 | 5.00×10¹⁷ |
| 600 | 3×10²⁰ | −0.066 | +310 | +310 | +239 | +297 | +307 | 1.49×10¹⁸ |
| 600 | 10²¹ | +0.008 | +204 | +205 | +133 | +193 | +208 | 4.86×10¹⁸ |
| 900 | 10¹⁷ | −0.765 | +1024 | +1025 | +953 | +1014 | +1034 | 4.70×10¹⁴ |
| 900 | 3×10¹⁷ | −0.679 | +930 | +931 | +858 | +920 | +940 | 1.41×10¹⁵ |
| 900 | 10¹⁸ | −0.586 | +827 | +827 | +754 | +816 | +836 | 4.70×10¹⁵ |
| 900 | 3×10¹⁸ | −0.501 | +732 | +732 | +659 | +722 | +742 | 1.41×10¹⁶ |
| 900 | 10¹⁹ | −0.407 | +628 | +629 | +556 | +618 | +638 | 4.70×10¹⁶ |
| 900 | 3×10¹⁹ | −0.322 | +533 | +534 | +461 | +523 | +543 | 1.41×10¹⁷ |
| 900 | 10²⁰ | −0.227 | +429 | +430 | +357 | +419 | +440 | 4.69×10¹⁷ |
| 900 | 3×10²⁰ | −0.138 | +334 | +335 | +261 | +324 | +346 | 1.40×10¹⁸ |
| 900 | 10²¹ | −0.032 | +229 | +229 | +154 | +220 | +243 | 4.58×10¹⁸ |

With four different tenths of the k-points left out of the fit, the mean S at 300 K and 10¹⁹ holes per cm³ is +532.6, +536.1, +534.4 and +535.1.

With electrons, BoltzTraP2's sums give the following, with S in μV/K:

| T (K) | Net doping per cm³ | Fermi level into the band (eV) | S xx | S yy | S zz | Mean S | Mean S in the second model | σ/τ (S/(m s)) |
| --- | --- | --- | --- | --- | --- | --- | --- | --- |
| 300 | 10¹⁷ | −0.183 | −827 | −825 | −807 | −816 | −743 | 1.63×10¹⁵ |
| 300 | 3×10¹⁷ | −0.154 | −733 | −731 | −713 | −721 | −648 | 4.90×10¹⁵ |
| 300 | 10¹⁸ | −0.123 | −629 | −627 | −609 | −618 | −544 | 1.63×10¹⁶ |
| 300 | 3×10¹⁸ | −0.095 | −535 | −533 | −515 | −523 | −450 | 4.89×10¹⁶ |
| 300 | 10¹⁹ | −0.063 | −432 | −430 | −411 | −420 | −347 | 1.62×10¹⁷ |
| 300 | 3×10¹⁹ | −0.033 | −339 | −337 | −318 | −327 | −254 | 4.81×10¹⁷ |
| 300 | 10²⁰ | +0.002 | −241 | −241 | −220 | −229 | −157 | 1.54×10¹⁸ |
| 300 | 3×10²⁰ | +0.040 | −160 | −162 | −138 | −149 | −77 | 4.10×10¹⁸ |
| 300 | 10²¹ | +0.095 | −81 | −83 | −59 | −71 | −29 | 9.89×10¹⁸ |
| 600 | 10¹⁷ | −0.434 | −911 | −909 | −890 | −900 | −842 | 1.02×10¹⁵ |
| 600 | 3×10¹⁷ | −0.377 | −816 | −815 | −796 | −805 | −748 | 3.06×10¹⁵ |
| 600 | 10¹⁸ | −0.315 | −713 | −712 | −692 | −702 | −644 | 1.02×10¹⁶ |
| 600 | 3×10¹⁸ | −0.258 | −618 | −617 | −597 | −607 | −549 | 3.06×10¹⁶ |
| 600 | 10¹⁹ | −0.196 | −515 | −513 | −494 | −504 | −446 | 1.02×10¹⁷ |
| 600 | 3×10¹⁹ | −0.138 | −420 | −419 | −399 | −409 | −352 | 3.03×10¹⁷ |
| 600 | 10²⁰ | −0.074 | −318 | −317 | −297 | −307 | −251 | 9.86×10¹⁷ |
| 600 | 3×10²⁰ | −0.011 | −226 | −225 | −206 | −215 | −163 | 2.77×10¹⁸ |
| 600 | 10²¹ | +0.070 | −129 | −126 | −111 | −120 | −82 | 7.51×10¹⁸ |
| 900 | 10¹⁷ | −0.705 | −956 | −955 | −937 | −947 | −903 | 7.51×10¹⁴ |
| 900 | 3×10¹⁷ | −0.620 | −862 | −862 | −843 | −853 | −808 | 2.25×10¹⁵ |
| 900 | 10¹⁸ | −0.527 | −759 | −759 | −739 | −749 | −705 | 7.52×10¹⁵ |
| 900 | 3×10¹⁸ | −0.442 | −664 | −665 | −644 | −655 | −610 | 2.25×10¹⁶ |
| 900 | 10¹⁹ | −0.348 | −561 | −561 | −541 | −551 | −507 | 7.50×10¹⁶ |
| 900 | 3×10¹⁹ | −0.262 | −466 | −467 | −446 | −457 | −412 | 2.24×10¹⁷ |
| 900 | 10²⁰ | −0.167 | −363 | −363 | −343 | −353 | −310 | 7.35×10¹⁷ |
| 900 | 3×10²⁰ | −0.077 | −270 | −271 | −250 | −261 | −220 | 2.11×10¹⁸ |
| 900 | 10²¹ | +0.034 | −172 | −173 | −154 | −164 | −131 | 6.15×10¹⁸ |

With four different tenths of the k-points left out of the fit, the mean S at 300 K and 10¹⁹ electrons per cm³ is −428.3, −420.9, −420.2 and −418.8.

### Limits

The error bar on a Seebeck coefficient from the bands alone is its largest change when a tenth of the k-points is left out of the fit. That covers the sampling alone, and not the functional or the model. Along [−1 1 0] the electrons' mass is over 3, so their motion that way would be by hopping, and band transport's values along it aren't to be believed. Two of the holes' bands meet within 0.1 eV of the edge. The series rounds such a crossing, which can move the mass by more than its error bar. Spin–orbit coupling is left out of F3-1, though heavy elements make up much of a band edge in the run that relaxed the cell, so that side's mass is uncertain. No power factor is given for holes. The holes' conductivity mass is over 3 electron masses, so they would go only about an atomic spacing between collisions, and band transport doesn't describe them. No power factor is given for electrons. It would need the static permittivity and the elastic constants of this cell from DFT. The holes are so heavy that they may hop, and the Seebeck coefficient of a band then doesn't apply. The bands are taken as rigid, and as they are at 0 K. Whether the crystal can be doped so far, or survives these temperatures, isn't decided here.
